# Simulated properties of Rb3Er2Cl3O12, polymorph S9 (part 2 of 2)

The nominal charges in Rb3Er2Cl3O12 are Rb +1, Er +3, Cl +5 and O -2. A structure search gave the polymorphs and their orderings their names. “The learned potential” is the interatomic potential of that search. PET-MAD and PET-OMat are open learned potentials, and are named wherever they're used. These logs supplement a report on the compound, whose other calculations supply the inputs that aren't derived here.

S9, an ordered state, as relaxed in r²SCAN+rVV10 with no U, in fractional coordinates:
P1; a 6.331, b 6.600, c 19.667, α 92.4, β 95.7, γ 99.2
Rb 0.570 0.091 0.288
Rb 0.051 0.118 0.934
Rb 0.422 0.968 0.787
Rb 0.502 0.542 0.952
Rb 0.115 0.652 0.270
Rb 0.906 0.494 0.769
Er 0.101 0.184 0.129
Er 0.516 0.016 0.093
Er 0.067 0.664 0.077
Er 0.550 0.537 0.145
Cl 0.916 0.993 0.767
Cl 0.619 0.599 0.289
Cl 0.000 0.608 0.933
Cl 0.408 0.466 0.787
Cl 0.555 0.055 0.952
Cl 0.064 0.140 0.269
O 0.721 0.758 0.071
O 0.824 0.871 0.138
O 0.436 0.225 0.168
O 0.591 0.076 0.592
O 0.118 0.322 0.582
O 0.183 0.976 0.054
O 0.909 0.947 0.418
O 0.389 0.322 0.412
O 0.549 0.160 0.643
O 0.840 0.001 0.470
O 0.352 0.261 0.467
O 0.058 0.296 0.638
O 0.793 0.329 0.084
O 0.895 0.442 0.151
O 0.353 0.771 0.154
O 0.581 0.588 0.582
O 0.081 0.839 0.592
O 0.263 0.430 0.069
O 0.852 0.510 0.466
O 0.370 0.829 0.412
O 0.643 0.644 0.641
O 0.931 0.441 0.418
O 0.343 0.765 0.468
O 0.174 0.771 0.641
Rb has 1 to 4 O at 2.66–3.60 Å (uncounted ones from 3.22); Er has 6 O at 2.12–2.57 Å (uncounted ones from 2.60); O–O contacts of 1.21–1.51 Å.
By those neighbours, the Rb polyhedra share corners with one another and form isolated groups and chains; the Er polyhedra share edges with one another and form sheets; no two Cl share an anion. All the bonds between cations and anions together form isolated groups, chains and sheets.

A calculation below may use another cell or other axes, or relax the structure again.

## Native point defects in polymorph S9 of Rb₃Er₂Cl₃O₁₂

### The set-up

The host is state S9. Its space group is P1, with 40 atoms in its smallest cell.

Each defect is put in a supercell of 120 atoms, whose edges are 9.85, 13.31 and 19.67 Å and whose angles are 96.6°, 92.0° and 70.7°. A defect lies 9.85 Å from its nearest image. The supercell's vectors are the rows (1, −1, 0), (2, 1, 0) and (0, 0, 1) in the small cell's. The cell is held at the perfect crystal's size and shape, as suits a dilute defect, and all the atoms move, with no symmetry imposed.

The energies are from VASP in r²SCAN+rVV10, with plane waves to 420 eV and lighter PAW datasets than the crystal's own relaxation had, as is usual for supercells. The supercell has one k-point, (0.230, 0.353, 0.458), chosen so that the waves of the shortest lattice vectors are small there, which is meant to average a defect level's dispersion. A second point, (0.147, −0.397, 0.500), is used to measure the error of that choice. VASP's output for the small cell, with these settings, ended as follows.

```
       N       E                     dE             d eps       ncg     rms          rms(c)
...
DAV:  19    -0.451971906850E+03    0.63325E-02   -0.88407E-03 23250   0.514E-01    0.152E-01
DAV:  20    -0.451971733807E+03    0.17304E-03   -0.60645E-03 22827   0.238E-01    0.999E-02
DAV:  21    -0.451971579400E+03    0.15441E-03   -0.79161E-04 22368   0.136E-01    0.844E-02
DAV:  22    -0.451971375642E+03    0.20376E-03   -0.22333E-04 18597   0.924E-02    0.426E-02
DAV:  23    -0.451971317013E+03    0.58629E-04   -0.23997E-04 19011   0.673E-02    0.343E-02
DAV:  24    -0.451971281142E+03    0.35871E-04   -0.30174E-05 12873   0.509E-02    0.209E-02
DAV:  25    -0.451971249661E+03    0.31482E-04   -0.87995E-05 14592   0.584E-02    0.128E-02
DAV:  26    -0.451971235735E+03    0.13926E-04   -0.28615E-05 11271   0.498E-02
   1 F= -.45197124E+03 E0= -.45197123E+03  d E =-.336097E-05  mag=    12.0000

  free  energy   TOTEN  =      -451.97123573 eV
  energy  without entropy=     -451.97123237  energy(sigma->0) =     -451.97123405
```

The perfect supercell's runs took 95 min of wall time on 16 CPU cores. VASP's last iterations for it, and its energy in eV, were these.

```
       N       E                     dE             d eps       ncg     rms          rms(c)
...
DAV:   3    -0.135595904026E+04    0.53960E-01   -0.70188E-02  2800   0.916E-01    0.123E+00
DAV:   4    -0.135594339348E+04    0.15647E-01   -0.65320E-02  2688   0.654E-01    0.747E-01
DAV:   5    -0.135593909536E+04    0.42981E-02   -0.23606E-02  2800   0.481E-01    0.423E-01
DAV:   6    -0.135593931361E+04   -0.21824E-03   -0.77085E-03  2600   0.258E-01    0.220E-01
DAV:   7    -0.135593884177E+04    0.47184E-03   -0.19615E-03  1624   0.170E-01    0.179E-01
DAV:   8    -0.135593881198E+04    0.29788E-04   -0.28530E-04   880   0.128E-01
   1 F= -.13559388E+04 E0= -.13559388E+04  d E =-.769984E-07  mag=    36.0000

  free  energy   TOTEN  =     -1355.93881198 eV
  energy  without entropy=    -1355.93881190  energy(sigma->0) =    -1355.93881194
```

With the second sampling of k, which measures the error of the first, it gave this.

```
   1 F= -.13559691E+04 E0= -.13559691E+04  d E =-.213230E-07  mag=    35.9989
```

Its levels round the gap, in eV, were these.

```
 spin component 1
 k-point     1 :       0.2300    0.3530    0.4580
  band No.  band energies     occupation
    409      -1.0527      1.00000
    410      -0.9876      1.00000
    411      -0.9282      1.00000
    412      -0.8927      1.00000
    413      -0.8157      1.00000
    414      -0.7129      1.00000
    415      -0.3453      0.00000
    416      -0.3412      0.00000
    417      -0.3306      0.00000
    418      -0.2560      0.00000
    419      -0.2533      0.00000
    420      -0.2463      0.00000
 spin component 2
 k-point     1 :       0.2300    0.3530    0.4580
  band No.  band energies     occupation
    373      -1.0506      1.00000
    374      -0.9835      1.00000
    375      -0.9239      1.00000
    376      -0.8885      1.00000
    377      -0.8115      1.00000
    378      -0.7086      1.00000
    379      -0.5700      0.00000
    380      -0.5567      0.00000
    381      -0.5285      0.00000
    382      -0.4754      0.00000
    383      -0.4594      0.00000
    384      -0.4542      0.00000
```

It printed this electrostatic potential at each atom, as an electron's energy in eV. Its atoms are O 1 to 72, Cl 73 to 90, Rb 91 to 108 and Er 109 to 120.

```
       1 -79.5859       2 -79.5379       3 -76.9695       4 -83.5216       5 -83.4335
       6 -76.9408       7 -83.4516       8 -83.3818       9 -83.5322      10 -83.4341
      11 -83.3737      12 -83.4686      13 -79.5456      14 -79.5973      15 -76.7233
      16 -83.4306      17 -83.5852      18 -76.7279      19 -83.4330      20 -83.6916
      21 -83.4374      22 -83.4428      23 -83.6816      24 -83.5950      25 -79.5878
      26 -79.5359      27 -76.9495      28 -83.5220      29 -83.4372      30 -76.9496
      31 -83.4534      32 -83.3786      33 -83.5287      34 -83.4414      35 -83.3736
      36 -83.4713      37 -79.5388      38 -79.5906      39 -76.7350      40 -83.4394
      41 -83.5909      42 -76.7242      43 -83.4343      44 -83.7003      45 -83.4471
      46 -83.4504      47 -83.6900      48 -83.6056      49 -79.5812      50 -79.5342
      51 -76.9622      52 -83.5265      53 -83.4391      54 -76.9645      55 -83.4434
      56 -83.3823      57 -83.5385      58 -83.4440      59 -83.3748      60 -83.4747
      61 -79.5410      62 -79.5934      63 -76.7289      64 -83.4315      65 -83.5837
      66 -76.7186      67 -83.4317      68 -83.6988      69 -83.4418      70 -83.4399
      71 -83.6852      72 -83.6084      73 -97.5589      74 -97.8069      75 -97.8994
      76 -97.6181      77 -97.9675      78 -97.8138      79 -97.5650      80 -97.8099
      81 -97.8994      82 -97.6168      83 -97.9636      84 -97.8129      85 -97.5574
      86 -97.8060      87 -97.8991      88 -97.6189      89 -97.9659      90 -97.8167
      91 -16.5056      92 -16.3505      93 -17.0108      94 -16.5086      95 -16.7735
      96 -16.9633      97 -16.5027      98 -16.3508      99 -17.0146     100 -16.5064
     101 -16.7801     102 -16.9663     103 -16.5047     104 -16.3494     105 -17.0164
     106 -16.5068     107 -16.7763     108 -16.9658     109 -40.3718     110 -40.3956
     111 -40.1866     112 -40.1672     113 -40.3676     114 -40.3879     115 -40.1851
     116 -40.1665     117 -40.3698     118 -40.3945     119 -40.1871     120 -40.1665
```

With these settings the largest force in the small cell was 1.329 eV/Å, so its atoms were relaxed again, which left 0.024 eV/Å on a 4×4×2 mesh. All the work on the small cell took 149 min of wall time on 60 CPU cores. The perfect supercell's energy is −1355.9388 eV, or −11.2995 eV per atom, against −451.9712/40 = −11.2993 from the small cell on that mesh. Defects are compared with the perfect supercell, and the second sampling shows how much of that difference cancels. The 4f electrons of Er are held in the core. The ions' moments start with 14 O up and 2 O down in the cell of 40 atoms, an order taken from the study of its magnetism. No Hubbard term is added.

A defect's formation energy is

E_f = E_defect − E_perfect + E_corr − Σ n_i μ_i + q (E_v + E_F),

where n_i atoms of element i are added from a reservoir at the chemical potential μ_i, q is the defect's charge, E_v is the top of the valence band, E_F is the Fermi level above it, and E_corr removes what the charge owes to the cell's finite size. The sections that follow find each term.

### The band edges and the screening

These are the small cell's levels, in eV, at the k-points that hold the valence band's top and the conduction band's bottom.

```
 spin component 2
 k-point     1 :       0.5000    0.0000    0.0000
  band No.  band energies     occupation
    123      -1.4068      1.00000
    124      -1.2288      1.00000
    125      -0.9565      1.00000
    126      -0.7043      0.99984
    127      -0.6051      0.00032
    128      -0.4712      0.00000
    129      -0.3587      0.00000

 spin component 2
 k-point    13 :       0.5000    0.0000    0.5000
  band No.  band energies     occupation
    124      -1.2288      1.00000
    125      -0.9566      1.00000
    126      -0.7046      0.99989
    127      -0.6059      0.00049
    128      -0.4719      0.00000
    129      -0.3590      0.00000
    130      -0.3259      0.00000
```

In the small cell the valence band's top is at −0.704 eV and the conduction band's bottom at −0.606 eV, from the cell's mean electrostatic potential. That is a gap of 0.10 eV, against 0.25 eV with the fuller PAW datasets and cutoff of the crystal's own relaxation, where the spins were also parallel.

The edges aren't shifted to a hybrid functional's here, so E_v = −0.704 eV and the gap of 0.10 eV are those of r²SCAN+rVV10. The calculation of the optical properties, which has its error bar, gave this polymorph an HSE06 gap of 1.68 eV, 1.58 eV wider than the one used here. So a level's distance from an edge may be off by about that much, and the free carriers are probably overcounted.

A charged defect is screened by both the electrons and the relaxed ions, so its correction needs the static permittivity.

No calculation of this polymorph's dielectric response gave that, so it's estimated from the charged supercells below. In each, the change of the potential at the host atoms beyond 3.5 Å is fitted by a straight line against that of a bare point charge in the same cell. The slope should be 1/ε, though the points scatter widely about each line.

| Supercell | Slope |
|---|---|
| Rb-on-Er antisite at +1 | 0.209 |
| Er vacancy at +1 | 0.290 |
| Er interstitial at +3 | 0.110 |
| Er-on-Rb antisite at +2 | 0.141 |
| Cl interstitial at +3 | 0.019 |
| Cl-on-Rb antisite at +3 | 0.124 |
| Cl-on-Rb antisite at +2 | 0.141 |
| Cl-on-Rb antisite at +1 | 0.126 |
| Cl-on-Er antisite at +2 | 0.238 |
| Cl-on-Er antisite at +1 | 0.240 |
| Cl-on-O antisite at +1 | 0.189 |
| O vacancy at +2 | 0.212 |
| O interstitial at +1 | −0.046 |
| O-on-Cl antisite at +1 | 0.194 |

The median slope is 0.165, and the permittivity is taken as 6.1 in every direction. That is rough. The slope's error is taken as half the interquartile range, and at least 0.03, which here makes it 0.043. What that would do to the images' energy joins the correction's part of each error bar, in quadrature. It comes to 0.057 q² eV, and has one sign for all, so within a set of defects it adds up in full. This is the screening that the supercell shows at its one k-point, and not the crystal's own permittivity, which can be much larger where the gap is narrow, and can differ between directions.

### The chemical potentials

The potentials must add up to the crystal's energy, and mustn't be so high that another phase would grow instead. From the competing phases that the structure search had relaxed in its learned potential, those that bound this region were picked, with the pure elements, and calculated with the supercells' settings. Each takes the form that that potential puts lowest at 0 K, or a nearly equal one, so molecular elements are solids or lone molecules with no thermal energy. A phase whose cell had already been relaxed in DFT, for the crystal's stability, keeps that cell, and only its atoms move. RbO₂ was first run without spin, and ended lower in a second run in that cell, which started with parallel moments. A large or difficult phase's cell was relaxed in the machine-learned potential that the table names, and only its atoms in DFT.

VASP's last line for each phase is this, with the cell that it's for.

```
Cl4             1 F= -.23804712E+02 E0= -.23804712E+02  d E =-.734658E-20
Cl1Rb1          1 F= -.23875447E+02 E0= -.23875447E+02  d E =-.979461E-26
Er2             1 F= -.67334815E+02 E0= -.67328006E+02  d E =-.136184E-01
Rb1O2           1 F= -.27951253E+02 E0= -.27944695E+02  d E =-.131172E-01  mag=     1.0000
Er2Cl2O2        1 F= -.11162436E+03 E0= -.11162436E+03  d E =-.292654E-14
Rb12Er4Cl24     1 F= -.53629969E+03 E0= -.53629969E+03  d E =-.850300E-17
Rb1             1 F= -.13639841E+02 E0= -.13637836E+02  d E =-.401038E-02
O2              1 F= -.11352063E+02 E0= -.11352063E+02  d E =-.307837E-23  mag=     2.0000
```

A phase's energy is its E0 over its atoms, and its formation energy is that less the pure elements' in the same proportions. For the crystal that is −11.2993 − (0.1500 × (−13.6378) + 0.1000 × (−33.6640) + 0.1500 × (−5.9512) + 0.6000 × (−5.6760)) = −1.589 eV per atom.

| Phase | Space group | Energy (eV/atom) | Formation energy (eV/atom) | In the learned potential | Source | Wall time |
|---|---|---|---|---|---|---|
| Cl | Cmce | −5.9512 | 0.000 | 0.000 | DFT | 2 min on 16 CPU cores, with the cell's relaxation |
| RbCl | Fm-3m | −11.9377 | −2.143 | −2.170 | DFT | 24 s on 16 CPU cores, with the cell held |
| Er | P6_3/mmc | −33.6640 | 0.000 | 0.000 | DFT | 1 min on 16 CPU cores, with the cell's relaxation |
| RbO₂ | I4/mmm | −9.3149 | −0.985 | −0.915 | DFT | 8 min on 16 CPU cores, with the cell's relaxation |
| ErClO | R-3m | −18.6041 | −3.507 | −3.395 | DFT | 4 min on 16 CPU cores, with the cell's relaxation |
| Rb₃ErCl₆ | C2/c | −13.4075 | −2.379 | −2.374 | DFT, in PET-MAD's cell | 19 min on 60 CPU cores, with the cell held |
| Rb | I4/mmm | −13.6378 | 0.000 | 0.000 | DFT | 3 min on 16 CPU cores, with the cell's relaxation |
| O | a lone molecule | −5.6760 | 0.000 | −0.002 | DFT | 9 min on 16 CPU cores, with the cell held |
| Rb₃Er₂Cl₃O₁₂ | P1 | −11.2993 | −1.589 |  | DFT |  |

A choice has to be made, and the one made here is to raise every other phase by those 81 meV per atom. The crystal then just touches that mixture, and the potentials can move only as far as the mixture's own can. This describes a metastable crystal that is kept from splitting, and a potential can exceed its pure element's by that much.

Writing Δμ for a potential less the pure element's, the crystal requires 0.1500 Δμ(Rb) + 0.1000 Δμ(Er) + 0.1500 Δμ(Cl) + 0.6000 Δμ(O) = −1.589 eV. The region's corners are these, in eV.

| Δμ(Rb) | Δμ(Er) | Δμ(Cl) | Δμ(O) | Phases that it touches |
|---|---|---|---|---|

Two conditions are followed in full, each the mean of the corners at one extreme.

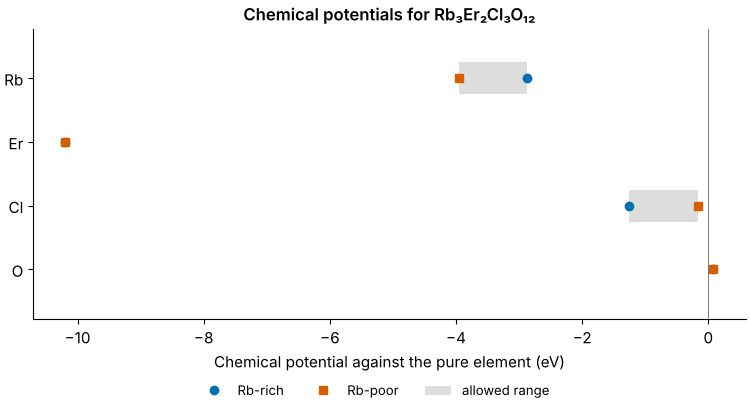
The range over which each element's chemical potential can vary, and its values under the two conditions that are used. The ranges aren't independent, since the potentials must add up to the crystal's own energy.

### Choosing each defect's site

The small cell has 40 distinct sites, and the widest corners of the atoms' Voronoi cells give 8 distinct voids. Its vectors are (6.331, −0.003, 0.000), (−1.051, 6.516, 0.000) and (−1.939, −1.163, 19.537) Å.

| Site | Fractional coordinates | In the small cell | Nearest atom (Å) |
|---|---|---|---|
| Rb1 | 0.570 0.091 0.288 | 1 |  |
| Rb2 | 0.051 0.118 0.934 | 1 |  |
| Rb3 | 0.422 0.968 0.787 | 1 |  |
| Rb4 | 0.502 0.542 0.952 | 1 |  |
| Rb5 | 0.115 0.652 0.270 | 1 |  |
| Rb6 | 0.906 0.494 0.769 | 1 |  |
| Er1 | 0.101 0.184 0.129 | 1 |  |
| Er2 | 0.516 0.016 0.093 | 1 |  |
| Er3 | 0.067 0.664 0.077 | 1 |  |
| Er4 | 0.550 0.537 0.145 | 1 |  |
| Cl1 | 0.916 0.993 0.767 | 1 |  |
| Cl2 | 0.619 0.599 0.289 | 1 |  |
| Cl3 | 0.000 0.608 0.933 | 1 |  |
| Cl4 | 0.408 0.466 0.787 | 1 |  |
| Cl5 | 0.555 0.055 0.952 | 1 |  |
| Cl6 | 0.064 0.140 0.269 | 1 |  |
| O1 | 0.721 0.758 0.071 | 1 |  |
| O2 | 0.824 0.871 0.138 | 1 |  |
| O3 | 0.436 0.225 0.168 | 1 |  |
| O4 | 0.591 0.076 0.592 | 1 |  |
| O5 | 0.118 0.322 0.582 | 1 |  |
| O6 | 0.183 0.976 0.054 | 1 |  |
| O7 | 0.909 0.947 0.418 | 1 |  |
| O8 | 0.389 0.322 0.412 | 1 |  |
| O9 | 0.549 0.160 0.643 | 1 |  |
| O10 | 0.840 0.001 0.470 | 1 |  |
| O11 | 0.352 0.261 0.467 | 1 |  |
| O12 | 0.058 0.296 0.638 | 1 |  |
| O13 | 0.793 0.329 0.084 | 1 |  |
| O14 | 0.895 0.442 0.151 | 1 |  |
| O15 | 0.353 0.771 0.154 | 1 |  |
| O16 | 0.581 0.588 0.582 | 1 |  |
| O17 | 0.081 0.839 0.592 | 1 |  |
| O18 | 0.263 0.430 0.069 | 1 |  |
| O19 | 0.852 0.510 0.466 | 1 |  |
| O20 | 0.370 0.829 0.412 | 1 |  |
| O21 | 0.643 0.644 0.641 | 1 |  |
| O22 | 0.931 0.441 0.418 | 1 |  |
| O23 | 0.343 0.765 0.468 | 1 |  |
| O24 | 0.174 0.771 0.641 | 1 |  |
| void 1 | 0.701 0.763 0.855 | 1 | 2.68 |
| void 2 | 0.701 0.327 0.868 | 1 | 2.62 |
| void 3 | 0.744 0.176 0.853 | 1 | 2.48 |
| void 4 | 0.318 0.775 0.885 | 1 | 2.43 |
| void 5 | 0.134 0.859 0.856 | 1 | 2.4 |
| void 6 | 0.204 0.697 0.839 | 1 | 2.4 |
| void 7 | 0.346 0.215 0.869 | 1 | 2.38 |
| void 8 | 0.129 0.380 0.858 | 1 | 2.36 |

Every vacancy, interstitial and antisite was first relaxed, shaken and neutral, in the potential PET-OMat, with the far atoms held, and the lowest site of each kind went on to DFT. Cations and anions were put on one another's sites only where their electronegativities are close. Such a potential knows no charge states, so a charged defect may prefer another site. The table gives the energy that it returned for each, in eV, with a star where the relaxation hadn't ended. The perfect supercell's was −627.020.

| Defect | Sites | Chosen |
|---|---|---|
| Rb vacancy | Rb1 −622.081; Rb2 −622.082; Rb3 −622.084; Rb4 −622.287; Rb5 −622.405; Rb6 −621.966 | Rb5 |
| Rb interstitial | void 1 −629.471*; void 2 −628.955*; void 3 −628.984; void 4 −629.464*; void 5 −629.578*; void 6 −629.600*; void 7 −629.165*; void 8 −628.500* | void 6 |
| Rb-on-Er antisite | Er1 −615.289; Er2 −615.326; Er3 −614.917; Er4 −615.057 | Er2 |
| Rb-on-Cl antisite | Cl1 −626.167; Cl2 −626.113*; Cl3 −626.222; Cl4 −626.130*; Cl5 −625.879*; Cl6 −626.089* | Cl3 |
| Er vacancy | Er1 −610.937; Er2 −611.102; Er3 −610.732; Er4 −610.697 | Er2 |
| Er interstitial | void 1 −635.049*; void 2 −635.128*; void 3 −634.529; void 4 −635.772*; void 5 −635.260*; void 6 −634.895; void 7 −633.939; void 8 −634.203* | void 4 |
| Er-on-Rb antisite | Rb1 −635.119*; Rb2 −635.703; Rb3 −634.485*; Rb4 −635.136; Rb5 −634.596; Rb6 −634.051* | Rb2 |
| Er-on-Cl antisite | Cl1 −630.962*; Cl2 −634.777*; Cl3 −632.054*; Cl4 −634.570*; Cl5 −633.984*; Cl6 −633.343* | Cl2 |
| Cl vacancy | Cl1 −624.201; Cl2 −624.009; Cl3 −623.900; Cl4 −624.135; Cl5 −623.905; Cl6 −623.984 | Cl1 |
| Cl interstitial | void 1 −627.627*; void 2 −627.574*; void 3 −627.316; void 4 −627.479*; void 5 −627.825*; void 6 −627.576*; void 7 −627.621; void 8 −627.600 | void 5 |
| Cl-on-Rb antisite | Rb1 −624.322; Rb2 −624.311; Rb3 −623.088*; Rb4 −623.096*; Rb5 −623.201; Rb6 −622.494* | Rb1 |
| Cl-on-Er antisite | Er1 −614.133; Er2 −614.213; Er3 −614.407; Er4 −614.353 | Er3 |
| Cl-on-O antisite | O1 −622.197; O2 −623.048; O3 −623.447; O4 −623.137; O5 −623.004; O6 −623.284; O7 −622.979; O8 −622.957; O9 −622.894; O10 −623.045; O11 −623.050; O12 −622.999; O13 −623.010; O14 −622.243; O15 −624.353; O16 −623.054; O17 −623.156; O18 −624.226; O19 −623.115; O20 −622.974*; O21 −623.046; O22 −622.891; O23 −623.184; O24 −622.870 | O15 |
| O vacancy | O1 −621.713; O2 −621.748; O3 −621.691; O4 −619.663; O5 −619.821; O6 −621.860; O7 −619.442*; O8 −619.388*; O9 −619.662; O10 −619.653; O11 −619.667; O12 −619.361*; O13 −621.712; O14 −621.699; O15 −621.859; O16 −619.745; O17 −619.679; O18 −621.734; O19 −619.566; O20 −619.531*; O21 −619.670*; O22 −619.573*; O23 −619.520*; O24 −619.676 | O6 |
| O interstitial | void 1 −629.540; void 2 −629.461; void 3 −629.423; void 4 −629.428; void 5 −629.426; void 6 −629.430; void 7 −629.533; void 8 −629.531 | void 1 |
| O-on-Cl antisite | Cl1 −627.464; Cl2 −628.051; Cl3 −627.967; Cl4 −627.400; Cl5 −627.945; Cl6 −627.950 | Cl2 |

Together these 134 relaxations took 8 min of wall time on 60 CPU cores.

### How a charged supercell is read

A charged supercell has a neutralising background, and its charge meets its own images. The correction is that of Kumagai and Oba: the energy of a point charge's lattice in the permittivity above is taken away, and so is q times the constant by which the potential at the far atoms differs from that point charge's. The scatter about that constant, to which strain, shifted layers and any carrier held far from the defect also add, goes into the error bar. One thing is added to their method. A host atom whose potential misses the far atoms' median by over 1.5 V, and five times their median miss, has usually changed its charge or its bonds. So it and its nearest neighbours aren't counted among the far atoms.

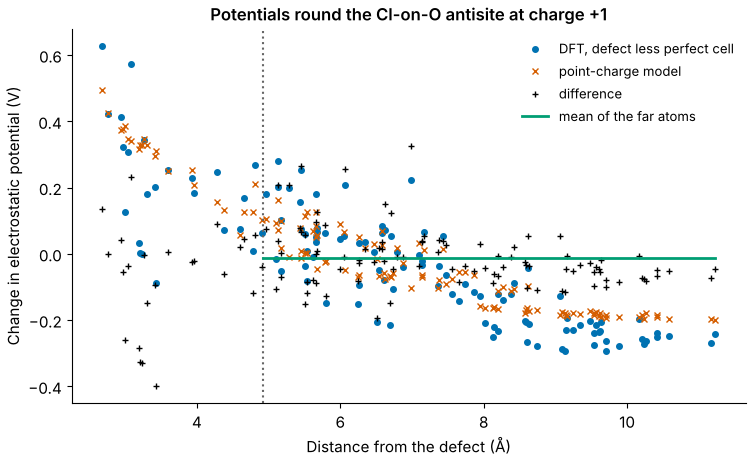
The change in potential at each atom round the Cl-on-O antisite at charge +1, against that of a screened point charge. Beyond the dotted line, at 4.92 Å, the difference averages −0.012 V and scatters by 0.089 V.

Each defect's orbitals are measured from the perfect supercell's highest filled level, −0.709 eV, after aligning the two cells' mean potentials. Those well inside its gap, which ends at 0.14 eV on this scale, are listed, with the last filled and first empty ones. That highest level isn't E_v, since the supercell's one k-point misses the true band edges. In the same functional those lie at 0.00 and 0.10 eV on this scale. Atoms are numbered as in each supercell.

An orbital spans 1/Σw² atoms, where w are its shares in the atoms' spheres. The perfect supercell's highest filled and lowest empty orbitals span 16.3 and 12.9. A carrier counts as gone to a band if its orbital spans over 40% as many atoms as that band's, and lies no more than 0.35 eV into the gap from it. If the orbital closely resembles the band's own, twice that depth is allowed. An orbital that spans at most 12 atoms, and is centred within 3.2 Å of the defect, always counts as the defect's own. So does one that is mostly on a single ion, or whose band's edge is itself a level of single ions.

### The defects, one by one

Each energy's error bar adds these in quadrature, in this order: its change with the second sampling of k, the charge times the scatter of the far atoms' potentials (in quadrature with 0.057 q² eV for the fitted permittivity), and the energy that the optimiser still expected to gain, or that of the last three steps where a large force was left. The sum goes up to the next 0.01 eV, unless it's within 0.003 eV of the one below, and is never under 0.01 eV. In VASP's lines F is the free energy and E0 the energy without smearing, which is the one used, and the count of steps starts again whenever the program did. Each defect's first charges were guessed from its ions' nominal charges or valence electrons, and go up to three steps towards neutral or just past it. The cheaper defects at least got a further charge where the last was stable and wouldn't repel another carrier, or lost a carrier to a band, and some a second start where two charges had relaxed to different structures. A transition level's error bar is found in the same way, from the difference of its two states' changes with k and from their other parts, over the change of charge.

The nominal charges, +1 for Rb, +3 for Er, +5 for Cl and −2 for O, balance the formula and choose the charges and dopants that are tried. They needn't be the ions' real ones.

#### The Rb vacancy, on site Rb5

##### Charge −1

VASP printed this energy after each step of the relaxation, in eV, and then these last iterations.

```
   1 F= -.13383866E+04 E0= -.13383857E+04  d E =-.188450E-02  mag=    35.6216
   1 F= -.13383842E+04 E0= -.13383809E+04  d E =-.673306E-02  mag=    35.6408
   1 F= -.13383841E+04 E0= -.13383805E+04  d E =-.734332E-02  mag=    35.6242
   1 F= -.13364748E+04 E0= -.13364681E+04  d E =-.133647E+04  mag=    35.0296
   2 F= -.13385318E+04 E0= -.13385277E+04  d E =-.133853E+04  mag=    35.5899
   3 F= -.13384688E+04 E0= -.13384636E+04  d E =-.133847E+04  mag=    35.3501
   4 F= -.13385762E+04 E0= -.13385717E+04  d E =-.133858E+04  mag=    35.5006
   5 F= -.13384514E+04 E0= -.13384464E+04  d E =-.133845E+04  mag=    35.3995
   6 F= -.13386525E+04 E0= -.13386482E+04  d E =-.133865E+04  mag=    35.5340
   7 F= -.13383678E+04 E0= -.13383633E+04  d E =-.133837E+04  mag=    35.5009
   8 F= -.13386564E+04 E0= -.13386521E+04  d E =-.133866E+04  mag=    35.5428
   9 F= -.13384696E+04 E0= -.13384660E+04  d E =-.133847E+04  mag=    35.6571
  10 F= -.13386594E+04 E0= -.13386553E+04  d E =-.133866E+04  mag=    35.5716
  11 F= -.13385608E+04 E0= -.13385573E+04  d E =-.133856E+04  mag=    35.6810
  12 F= -.13386752E+04 E0= -.13386710E+04  d E =-.133868E+04  mag=    35.5544
  13 F= -.13385920E+04 E0= -.13385877E+04  d E =-.133859E+04  mag=    35.5385
  14 F= -.13386874E+04 E0= -.13386829E+04  d E =-.133869E+04  mag=    35.5104
  15 F= -.13386336E+04 E0= -.13386293E+04  d E =-.133863E+04  mag=    35.5367
  16 F= -.13386589E+04 E0= -.13386548E+04  d E =-.133866E+04  mag=    35.5874
  17 F= -.13386766E+04 E0= -.13386727E+04  d E =-.133868E+04  mag=    35.6064
  18 F= -.13386195E+04 E0= -.13386157E+04  d E =-.133862E+04  mag=    35.6271
  19 F= -.13386824E+04 E0= -.13386782E+04  d E =-.133868E+04  mag=    35.5623
  20 F= -.13386480E+04 E0= -.13386437E+04  d E =-.133865E+04  mag=    35.5427
  21 F= -.13386724E+04 E0= -.13386679E+04  d E =-.133867E+04  mag=    35.5117
   1 F= -.13386961E+04 E0= -.13386946E+04  d E =-.313687E-02  mag=    35.5526
   1 F= -.13385631E+04 E0= -.13385575E+04  d E =-.111756E-01  mag=    35.2694
   1 F= -.13386677E+04 E0= -.13386626E+04  d E =-.101191E-01  mag=    35.4008
   1 F= -.13386211E+04 E0= -.13386158E+04  d E =-.107140E-01  mag=    35.2926
   1 F= -.13386781E+04 E0= -.13386727E+04  d E =-.108372E-01  mag=    35.3803
   1 F= -.13386788E+04 E0= -.13386743E+04  d E =-.896003E-02  mag=    35.3664
   1 F= -.13386764E+04 E0= -.13386719E+04  d E =-.897038E-02  mag=    35.3610
   1 F= -.13386098E+04 E0= -.13386042E+04  d E =-.112344E-01  mag=    35.3938
   1 F= -.13386333E+04 E0= -.13386306E+04  d E =-.556096E-02  mag=    35.4598

       N       E                     dE             d eps       ncg     rms          rms(c)
DAV:   1    -0.133863403554E+04   -0.13386E+04   -0.18926E-02  1920   0.294E-01    0.845E-01
DAV:   2    -0.133863387470E+04    0.16084E-03   -0.14112E-03  1095   0.193E-01    0.895E-01
DAV:   3    -0.133863334992E+04    0.52478E-03   -0.73402E-04   960   0.173E-01
   1 F= -.13386333E+04 E0= -.13386306E+04  d E =-.556096E-02  mag=    35.4598

  free  energy   TOTEN  =     -1338.63334992 eV
  energy  without entropy=    -1338.62778896  energy(sigma->0) =    -1338.63056944
```

It started from the perfect crystal's positions, slightly shaken. In 33 steps F fell by 0.25 eV, E0 ended at −1338.6306 eV, and the largest force ended at 0.476 eV/Å. The relaxation hadn't ended, with about 0.07 eV still to gain, so the energy is an upper bound. The cell's moment is 35.77 μB, against 36.00 without the defect. The last 31 of those steps, a run of their own, and the second sampling of k took 256 min of wall time on 60 CPU cores.

Its atoms are O 1 to 72, Cl 73 to 90, Rb 91 to 107 and Er 108 to 119. These are the relaxed atoms nearest to the defect, and any others that moved far, with the moments that VASP found in their spheres.

| Atom | From the defect (Å) | Offset x, y, z (Å) | Moved (Å) | Moment (μB) |
|---|---|---|---|---|
| O62 | 2.84 | −0.94 −1.25 −2.38 | 0.03 | 0.00 |
| O20 | 2.97 | 1.04 0.86 2.65 | 0.17 | 0.84 |
| O15 | 3.04 | 1.69 0.97 −2.34 | 0.08 | −0.01 |
| Cl86 | 3.10 | −3.06 −0.36 0.34 | 0.06 | 0.02 |
| Cl74 | 3.36 | 3.31 −0.45 0.36 | 0.12 | 0.02 |
| Rb96 | 3.40 | 2.20 2.57 0.27 | 0.33 | 0.00 |
| Cl84 | 3.42 | −0.89 3.30 −0.11 | 0.13 | 0.01 |
| O70 | 3.46 | −1.19 −1.54 2.86 | 0.07 | 0.85 |
| Cl78 | 3.49 | 0.26 −3.48 −0.09 | 0.16 | 0.01 |
| O50 | 3.58 | −1.79 1.62 −2.64 | 0.03 | 0.00 |
| Er110 | 3.75 | 0.09 0.34 −3.73 | 0.09 | 0.00 |
| O55 | 3.88 | −1.81 1.79 2.94 | 0.03 | 0.85 |
| O23 | 3.94 | 1.05 0.38 3.78 | 0.13 | 0.82 |
| Er108 | 3.99 | 0.69 −2.85 −2.71 | 0.09 | 0.00 |

VASP's levels round the last filled one were these, in eV.

```
 spin component 1
 k-point     1 :       0.2300    0.3530    0.4580
  band No.  band energies     occupation
    406      -1.0656      1.00000
    407      -1.0055      1.00000
    408      -0.9297      1.00000
    409      -0.8821      1.00000
    410      -0.7932      1.00000
    411      -0.6656      0.88292
    412      -0.5619      0.00000
    413      -0.5520      0.00000
    414      -0.5233      0.00000
    415      -0.4741      0.00000
    416      -0.4636      0.00000
    417      -0.4378      0.00000
 spin component 2
 k-point     1 :       0.2300    0.3530    0.4580
  band No.  band energies     occupation
    370      -1.0901      1.00000
    371      -1.0399      1.00000
    372      -0.9798      1.00000
    373      -0.9468      1.00000
    374      -0.8632      1.00000
    375      -0.7755      1.00000
    376      -0.6320      0.11707
    377      -0.5891      0.00001
    378      -0.5582      0.00000
    379      -0.4892      0.00000
    380      -0.4725      0.00000
    381      -0.4561      0.00000
```

The mean potential at the atoms differs from the perfect cell's so that +0.031 eV is added to each, and the perfect cell's highest filled level, −0.709 eV, is taken away. The shares are from VASP's projections on the atoms.

| Spin | Band | Level (eV) | Filling | Atoms spanned | Largest shares |
|---|---|---|---|---|---|
| up | 411 | 0.07 | 0.88 | 12.1 | O63 17%, O66 16%, O15 7% |
| up | 412 | 0.18 | 0.00 | 2.6 | O41 45%, O48 42%, O65 6% |
| down | 375 | −0.04 | 1.00 | 15.4 | O15 12%, O42 11%, O39 10% |
| down | 376 | 0.11 | 0.12 | 18.1 | O52 10%, O57 9%, O69 7% |

The defect, or an ion beside it, has given up one or more of the electrons that its nominal charge would keep. The orbital that holds the electron, or part of it, spans 12.1 atoms and lies near the conduction band's edge, so the electron has gone to the band. From this start the defect doesn't localise that carrier, so this isn't counted as a charge state of its own. The carrier is taken as free, which leaves out any weaker binding.

#### The Rb-on-Er antisite, on site Er2

##### Charge +1

VASP printed this energy after each step of the relaxation, in eV, and then these last iterations.

```
   1 F= -.13215990E+04 E0= -.13215990E+04  d E =-.739511E-13  mag=    33.0105
   1 F= -.13243894E+04 E0= -.13243894E+04  d E =-.132439E+04  mag=    37.0003
   2 F= -.13255224E+04 E0= -.13255223E+04  d E =-.132552E+04  mag=    36.9868
   3 F= -.13260805E+04 E0= -.13260805E+04  d E =-.132608E+04  mag=    36.9886
   4 F= -.13261900E+04 E0= -.13261900E+04  d E =-.132619E+04  mag=    36.9571
   1 F= -.13263439E+04 E0= -.13263439E+04  d E =-.299551E-11  mag=    32.9996
   1 F= -.13263917E+04 E0= -.13263917E+04  d E =-.105816E-08  mag=    39.0000
   1 F= -.13265330E+04 E0= -.13265330E+04  d E =-.126700E-11  mag=    39.0003
   1 F= -.13265115E+04 E0= -.13265115E+04  d E =-.188512E-13  mag=    38.9987
   1 F= -.13265328E+04 E0= -.13265328E+04  d E =-.231555E-11  mag=    39.0000
   1 F= -.13265319E+04 E0= -.13265319E+04  d E =-.160516E-11  mag=    32.9820
   1 F= -.13260403E+04 E0= -.13260403E+04  d E =-.132604E+04  mag=    32.9999
   2 F= -.13266008E+04 E0= -.13266008E+04  d E =-.132660E+04  mag=    33.0001
   3 F= -.13265863E+04 E0= -.13265863E+04  d E =-.132659E+04  mag=    33.0001
   4 F= -.13266341E+04 E0= -.13266341E+04  d E =-.132663E+04  mag=    33.0001
   5 F= -.13266117E+04 E0= -.13266117E+04  d E =-.132661E+04  mag=    33.0000
   6 F= -.13266613E+04 E0= -.13266613E+04  d E =-.132666E+04  mag=    33.0000
   7 F= -.13266490E+04 E0= -.13266490E+04  d E =-.132665E+04  mag=    33.0001
   8 F= -.13266756E+04 E0= -.13266756E+04  d E =-.132668E+04  mag=    33.0000
   9 F= -.13266603E+04 E0= -.13266603E+04  d E =-.132666E+04  mag=    32.9999
  10 F= -.13267021E+04 E0= -.13267021E+04  d E =-.132670E+04  mag=    33.0001
  11 F= -.13266789E+04 E0= -.13266789E+04  d E =-.132668E+04  mag=    33.0001
  12 F= -.13267123E+04 E0= -.13267123E+04  d E =-.132671E+04  mag=    33.0000
  13 F= -.13267039E+04 E0= -.13267039E+04  d E =-.132670E+04  mag=    33.0000
  14 F= -.13267169E+04 E0= -.13267169E+04  d E =-.132672E+04  mag=    33.0000
  15 F= -.13267024E+04 E0= -.13267024E+04  d E =-.132670E+04  mag=    32.9999
  16 F= -.13267218E+04 E0= -.13267218E+04  d E =-.132672E+04  mag=    33.0000
  17 F= -.13267149E+04 E0= -.13267149E+04  d E =-.132671E+04  mag=    33.0000
  18 F= -.13267256E+04 E0= -.13267256E+04  d E =-.132673E+04  mag=    33.0000
  19 F= -.13267217E+04 E0= -.13267217E+04  d E =-.132672E+04  mag=    33.0000
  20 F= -.13267284E+04 E0= -.13267284E+04  d E =-.132673E+04  mag=    33.0000
  21 F= -.13267276E+04 E0= -.13267276E+04  d E =-.132673E+04  mag=    33.0000
  22 F= -.13267311E+04 E0= -.13267311E+04  d E =-.132673E+04  mag=    33.0000
  23 F= -.13267296E+04 E0= -.13267296E+04  d E =-.132673E+04  mag=    33.0000
  24 F= -.13267331E+04 E0= -.13267331E+04  d E =-.132673E+04  mag=    33.0000
  25 F= -.13267313E+04 E0= -.13267313E+04  d E =-.132673E+04  mag=    33.0000
  26 F= -.13267342E+04 E0= -.13267342E+04  d E =-.132673E+04  mag=    33.0000
  27 F= -.13267258E+04 E0= -.13267258E+04  d E =-.132673E+04  mag=    33.0000
   1 F= -.13267260E+04 E0= -.13267260E+04  d E =-.973325E-27  mag=    33.0000

       N       E                     dE             d eps       ncg     rms          rms(c)
DAV:   1    -0.132672612291E+04   -0.13267E+04   -0.58917E-04  1160   0.120E-01    0.101E-01
DAV:   2    -0.132672605653E+04    0.66384E-04   -0.17460E-04   936   0.101E-01    0.496E-02
DAV:   3    -0.132672601124E+04    0.45285E-04   -0.13742E-04   984   0.618E-02    0.340E-02
DAV:   4    -0.132672601448E+04   -0.32352E-05   -0.69074E-05   880   0.625E-02
   1 F= -.13267260E+04 E0= -.13267260E+04  d E =-.973325E-27  mag=    33.0000

  free  energy   TOTEN  =     -1326.72601448 eV
  energy  without entropy=    -1326.72601448  energy(sigma->0) =    -1326.72601448
```

It has 3 holes more than the nominal charges would give. It started from the perfect crystal's positions, with the bonds round one or two ions bent to hold the extra charge, slightly shaken. In 39 steps F fell by 5.13 eV, E0 ended at −1326.7260 eV, and the largest force ended at 0.142 eV/Å. The cell's moment is 33.00 μB, against 36.00 without the defect. The last 29 of those steps, a run of their own, and the second sampling of k took 140 min of wall time on 16 CPU cores.

Its atoms are O 1 to 72, Cl 73 to 90, Rb 91 to 109 and Er 110 to 120. These are the relaxed atoms nearest to the defect, and any others that moved far, with the moments that VASP found in their spheres.

| Atom | From the defect (Å) | Offset x, y, z (Å) | Moved (Å) | Moment (μB) |
|---|---|---|---|---|
| Rb97 (the defect's) | 0.00 | 0.00 0.00 0.00 | 0.72 | 0.01 |
| O54 | 2.64 | −2.59 −0.48 −0.15 | 0.49 | −0.05 |
| O13 | 2.65 | 1.44 2.07 0.79 | 0.46 | 0.00 |
| O49 | 2.66 | 1.59 −2.11 0.24 | 0.20 | 0.00 |
| O3 | 2.88 | −1.18 1.27 2.29 | 0.38 | −0.57 |
| O50 | 2.91 | 2.03 −1.43 1.52 | 0.20 | −0.01 |
| Cl77 | 3.05 | 0.31 0.15 −3.03 | 0.92 | 0.00 |
| O18 | 3.12 | −1.89 2.43 0.50 | 0.37 | −0.61 |
| O63 | 3.24 | −1.31 −2.27 1.90 | 0.45 | −0.47 |
| Er110 | 3.50 | −3.10 0.63 1.50 | 0.23 | 0.04 |
| Er113 | 3.68 | 3.32 0.74 1.40 | 0.06 | 0.01 |
| Er112 | 3.75 | −0.28 3.20 1.93 | 0.39 | 0.04 |
| Er119 | 3.77 | −2.79 −2.52 0.26 | 0.25 | 0.01 |
| Er120 | 3.84 | 0.57 −3.36 1.79 | 0.16 | 0.03 |
| O14 | 3.88 | 1.94 2.62 2.09 | 0.43 | 0.00 |
| Rb92 | 4.05 | −2.94 0.33 −2.76 | 0.38 | 0.00 |
| Rb106 | 6.04 | −0.18 −0.34 −6.02 | 0.70 | 0.00 |
| Rb102 | 6.38 | 2.78 3.63 4.46 | 0.33 | 0.01 |
| O9 | 8.47 | 0.96 1.31 −8.32 | 0.41 | 0.82 |
| O72 | 8.78 | −1.54 −1.35 −8.54 | 0.39 | −0.81 |
| O4 | 9.47 | 1.38 0.77 −9.33 | 0.33 | 0.84 |
| O65 | 9.89 | −1.74 −0.97 −9.69 | 0.36 | −0.83 |

On the way, 2 of the magnetic ions' moments turned over, so this energy also has that change of spin order in it.

VASP's levels round the last filled one were these, in eV.

```
 spin component 1
 k-point     1 :       0.2300    0.3530    0.4580
  band No.  band energies     occupation
    406      -1.4313      1.00000
    407      -1.3811      1.00000
    408      -1.3010      1.00000
    409      -1.1802      1.00000
    410      -1.1485      1.00000
    411      -1.0635      1.00000
    412      -0.4576      0.00000
    413      -0.2419      0.00000
    414      -0.1638      0.00000
    415      -0.1032      0.00000
    416      -0.0791      0.00000
    417      -0.0176      0.00000
 spin component 2
 k-point     1 :       0.2300    0.3530    0.4580
  band No.  band energies     occupation
    373      -1.4924      1.00000
    374      -1.4483      1.00000
    375      -1.3830      1.00000
    376      -1.2649      1.00000
    377      -1.1845      1.00000
    378      -1.1127      1.00000
    379      -0.5536      0.00000
    380      -0.5424      0.00000
    381      -0.5163      0.00000
    382      -0.4698      0.00000
    383      -0.4470      0.00000
    384      -0.4260      0.00000
```

The mean potential at the atoms differs from the perfect cell's so that +0.104 eV is added to each, and the perfect cell's highest filled level, −0.709 eV, is taken away. The shares are from VASP's projections on the atoms.

| Spin | Band | Level (eV) | Filling | Atoms spanned | Largest shares |
|---|---|---|---|---|---|
| up | 411 | −0.25 | 1.00 | 11.6 | O39 19%, O54 11%, O42 11% |
| up | 412 | 0.35 | 0.00 | 3.7 | O15 39%, O18 33%, O27 5% |
| down | 378 | −0.30 | 1.00 | 7.7 | O39 27%, O42 18%, O30 9% |
| down | 379 | 0.26 | 0.00 | 9.2 | O71 16%, O47 16%, O68 16% |

VASP's potentials at the atoms were these, in eV.

```
       1 -79.8902       2 -79.9250       3 -78.4088       4 -83.4654       5 -83.2285
       6 -77.2912       7 -83.4384       8 -83.4412       9 -83.4799      10 -83.3539
      11 -83.4274      12 -83.2664      13 -79.8618      14 -79.9851      15 -78.3445
      16 -83.1630      17 -83.3180      18 -78.7971      19 -83.4937      20 -83.6885
      21 -83.1871      22 -83.5021      23 -83.6811      24 -83.3345      25 -79.9038
      26 -79.8429      27 -77.3303      28 -83.4068      29 -83.1818      30 -77.1807
      31 -83.3991      32 -83.3960      33 -83.4226      34 -83.4244      35 -83.3829
      36 -83.2240      37 -79.7436      38 -79.7167      39 -76.8659      40 -83.1907
      41 -83.3568      42 -76.9927      43 -83.4848      44 -83.7197      45 -83.2183
      46 -83.4901      47 -83.7132      48 -83.3715      49 -79.4831      50 -79.4902
      51 -77.1524      52 -83.3010      53 -83.2506      54 -76.6375      55 -83.3723
      56 -83.3897      57 -83.3270      58 -83.3905      59 -83.3746      60 -83.2838
      61 -79.8200      62 -79.8332      63 -77.7879      64 -83.2830      65 -83.5110
      66 -77.8081      67 -83.4477      68 -83.7131      69 -83.3104      70 -83.4562
      71 -83.7060      72 -83.5015      73 -97.3994      74 -98.3622      75 -98.2265
      76 -97.3359      77 -97.5013      78 -98.1928      79 -97.4203      80 -98.0847
      81 -97.9977      82 -97.4573      83 -98.1808      84 -97.9875      85 -97.3375
      86 -98.1078      87 -98.0644      88 -97.3971      89 -97.9423      90 -98.0885
      91 -17.0612      92 -16.2473      93 -16.7692      94 -16.7963      95 -17.0826
      96 -16.7935      97 -15.9208      98 -16.7365      99 -16.5925     100 -16.8398
     101 -16.5197     102 -16.9934     103 -16.8049     104 -16.7203     105 -16.3546
     106 -16.6276     107 -16.5987     108 -16.8360     109 -16.8211     110 -40.6052
     111 -40.7531     112 -40.8556     113 -40.7362     114 -40.8434     115 -40.3258
     116 -40.3561     117 -40.6973     118 -40.5153     119 -40.2983     120 -40.4782
```

O18, 3.1 Å away, lies 1.6 V from the far atoms' median, and its moment has gone from 0.00 to −0.61 μB, so it holds a carrier. So the alignment leaves out O15.

The point-charge model gives +0.216 eV for the images. Beyond 4.92 Å the 92 remaining far atoms' potentials differ from the model's by +0.099 V, with a scatter of 0.149 V. So E_corr = 0.216 − (+1)(0.099) = +0.117 eV.

E_defect − E_perfect = −1326.7260 − (−1355.9388) = 29.213 eV.

With the second sampling of k the same atoms gave this.

```
   1 F= -.13267328E+04 E0= -.13267328E+04  d E =-.117389E-27  mag=    32.9995
```

There the difference is −1326.7328 − (−1355.9691) = 29.236 eV. The error bar is √(0.023² + 0.159² + 0.014²), which is rounded to 0.16 eV.

Against the pure elements, with E_F = 0, E_f = 29.213 + (0.117) − (−13.638) + (−33.664) + (+1)(−0.704) = 8.60 ± 0.16 eV. It becomes 8.60 − (−2.87) + (−10.19) = 1.28 eV when Rb-rich and 8.60 − (−3.96) + (−10.19) = 2.37 eV when Rb-poor.

##### Charge 0

VASP printed this energy after each step of the relaxation, in eV, and then these last iterations.

```
   1 F= -.13266307E+04 E0= -.13266274E+04  d E =-.662363E-02  mag=    36.0000
   1 F= -.13261818E+04 E0= -.13261787E+04  d E =-.132618E+04  mag=    35.7356
   2 F= -.13271455E+04 E0= -.13271422E+04  d E =-.132715E+04  mag=    35.8206
   3 F= -.13265400E+04 E0= -.13265390E+04  d E =-.132654E+04  mag=    35.9999
   4 F= -.13273722E+04 E0= -.13273722E+04  d E =-.132737E+04  mag=    36.0000
   5 F= -.13272382E+04 E0= -.13272380E+04  d E =-.132724E+04  mag=    35.9999
   6 F= -.13274224E+04 E0= -.13274223E+04  d E =-.132742E+04  mag=    36.0000
   7 F= -.13274361E+04 E0= -.13274359E+04  d E =-.132744E+04  mag=    35.9999
   8 F= -.13274626E+04 E0= -.13274626E+04  d E =-.132746E+04  mag=    36.0000
   9 F= -.13273982E+04 E0= -.13273982E+04  d E =-.132740E+04  mag=    36.0000
  10 F= -.13274831E+04 E0= -.13274830E+04  d E =-.132748E+04  mag=    36.0000
  11 F= -.13274684E+04 E0= -.13274683E+04  d E =-.132747E+04  mag=    35.9994
  12 F= -.13274975E+04 E0= -.13274975E+04  d E =-.132750E+04  mag=    36.0000
  13 F= -.13274569E+04 E0= -.13274569E+04  d E =-.132746E+04  mag=    36.0000
  14 F= -.13275075E+04 E0= -.13275075E+04  d E =-.132751E+04  mag=    36.0000
  15 F= -.13274916E+04 E0= -.13274916E+04  d E =-.132749E+04  mag=    36.0000
  16 F= -.13275068E+04 E0= -.13275068E+04  d E =-.132751E+04  mag=    36.0000
  17 F= -.13274185E+04 E0= -.13274184E+04  d E =-.132742E+04  mag=    36.0000
  18 F= -.13275146E+04 E0= -.13275146E+04  d E =-.132751E+04  mag=    36.0000
  19 F= -.13275048E+04 E0= -.13275048E+04  d E =-.132750E+04  mag=    36.0000
  20 F= -.13275116E+04 E0= -.13275115E+04  d E =-.132751E+04  mag=    36.0000
  21 F= -.13274990E+04 E0= -.13274990E+04  d E =-.132750E+04  mag=    36.0000
  22 F= -.13275058E+04 E0= -.13275058E+04  d E =-.132751E+04  mag=    36.0000
  23 F= -.13274503E+04 E0= -.13274503E+04  d E =-.132745E+04  mag=    36.0000
  24 F= -.13275248E+04 E0= -.13275248E+04  d E =-.132752E+04  mag=    36.0000
  25 F= -.13275157E+04 E0= -.13275157E+04  d E =-.132752E+04  mag=    36.0000
  26 F= -.13275168E+04 E0= -.13275168E+04  d E =-.132752E+04  mag=    36.0000
  27 F= -.13269654E+04 E0= -.13269650E+04  d E =-.132697E+04  mag=    36.0000
  28 F= -.13274913E+04 E0= -.13274913E+04  d E =-.132749E+04  mag=    36.0000
   1 F= -.13275201E+04 E0= -.13275201E+04  d E =-.412058E-05  mag=    36.0000
   1 F= -.13275213E+04 E0= -.13275213E+04  d E =-.945971E-06  mag=    33.9933
   1 F= -.13274562E+04 E0= -.13274561E+04  d E =-.132746E+04  mag=    33.9937
   2 F= -.13275354E+04 E0= -.13275354E+04  d E =-.132754E+04  mag=    34.0007
   3 F= -.13275265E+04 E0= -.13275265E+04  d E =-.132753E+04  mag=    34.0015
   4 F= -.13275382E+04 E0= -.13275382E+04  d E =-.132754E+04  mag=    33.9992
   5 F= -.13275286E+04 E0= -.13275286E+04  d E =-.132753E+04  mag=    33.9986
   6 F= -.13275416E+04 E0= -.13275416E+04  d E =-.132754E+04  mag=    33.9999
   7 F= -.13275311E+04 E0= -.13275310E+04  d E =-.132753E+04  mag=    34.0003
   8 F= -.13275439E+04 E0= -.13275439E+04  d E =-.132754E+04  mag=    34.0004
   9 F= -.13275306E+04 E0= -.13275306E+04  d E =-.132753E+04  mag=    33.9999
  10 F= -.13275466E+04 E0= -.13275466E+04  d E =-.132755E+04  mag=    34.0004
  11 F= -.13275374E+04 E0= -.13275374E+04  d E =-.132754E+04  mag=    33.9996
  12 F= -.13275471E+04 E0= -.13275471E+04  d E =-.132755E+04  mag=    33.9992
  13 F= -.13275386E+04 E0= -.13275386E+04  d E =-.132754E+04  mag=    33.9996
   1 F= -.13275386E+04 E0= -.13275386E+04  d E =-.143764E-06  mag=    34.0000

       N       E                     dE             d eps       ncg     rms          rms(c)
DAV:   1    -0.132753863940E+04   -0.13275E+04   -0.17303E-04   952   0.991E-02    0.421E-02
DAV:   2    -0.132753862577E+04    0.13630E-04   -0.92517E-05   928   0.667E-02    0.261E-02
DAV:   3    -0.132753862606E+04   -0.29815E-06   -0.63657E-05   880   0.486E-02    0.222E-02
DAV:   4    -0.132753862442E+04    0.16476E-05   -0.45557E-05   880   0.496E-02
   1 F= -.13275386E+04 E0= -.13275386E+04  d E =-.143764E-06  mag=    34.0000

  free  energy   TOTEN  =     -1327.53862442 eV
  energy  without entropy=    -1327.53862427  energy(sigma->0) =    -1327.53862434
```

It has 2 holes more than the nominal charges would give. It started from PET-OMat's structure, with the bonds round one or two ions bent to hold the extra charge, slightly shaken. In 45 steps F fell by 0.91 eV, E0 ended at −1327.5386 eV, and the largest force ended at 0.262 eV/Å. The cell's moment is 34.00 μB, against 36.00 without the defect. The last 15 of those steps, a run of their own, and the second sampling of k took 117 min of wall time on 16 CPU cores.

Its atoms are O 1 to 72, Cl 73 to 90, Rb 91 to 109 and Er 110 to 120. These are the relaxed atoms nearest to the defect, and any others that moved far, with the moments that VASP found in their spheres.

| Atom | From the defect (Å) | Offset x, y, z (Å) | Moved (Å) | Moment (μB) |
|---|---|---|---|---|
| Rb97 (the defect's) | 0.00 | 0.00 0.00 0.00 | 0.70 | 0.01 |
| O54 | 2.64 | −2.59 −0.50 −0.21 | 0.49 | 0.00 |
| O49 | 2.66 | 1.68 −2.05 0.27 | 0.27 | 0.00 |
| O13 | 2.68 | 1.43 2.16 0.69 | 0.41 | 0.00 |
| O3 | 2.83 | −1.19 1.30 2.22 | 0.32 | −0.49 |
| O50 | 2.92 | 2.05 −1.37 1.57 | 0.23 | 0.00 |
| Cl77 | 3.06 | 0.32 0.22 −3.04 | 0.93 | 0.00 |
| O18 | 3.08 | −1.92 2.38 0.34 | 0.28 | −0.35 |
| O63 | 3.20 | −1.30 −2.22 1.90 | 0.45 | −0.48 |
| Er110 | 3.44 | −3.07 0.69 1.38 | 0.17 | 0.03 |
| Er113 | 3.67 | 3.28 0.84 1.40 | 0.07 | 0.00 |
| Er112 | 3.76 | −0.42 3.26 1.83 | 0.24 | 0.02 |
| Er119 | 3.76 | −2.80 −2.50 0.27 | 0.25 | 0.02 |
| Rb107 | 3.78 | 0.54 −3.05 −2.15 | 0.09 | 0.00 |
| O14 | 3.83 | 1.85 2.67 2.04 | 0.34 | 0.00 |
| Rb92 | 4.00 | −2.93 0.44 −2.70 | 0.30 | 0.00 |
| Rb106 | 6.01 | −0.18 −0.27 −6.00 | 0.68 | 0.00 |
| O9 | 8.48 | 0.93 1.35 −8.32 | 0.38 | 0.82 |
| O72 | 8.72 | −1.56 −1.28 −8.48 | 0.35 | −0.81 |
| O65 | 9.83 | −1.77 −0.90 −9.63 | 0.32 | −0.83 |

On the way, 1 of the magnetic ions' moments turned over, so this energy also has that change of spin order in it.

VASP's levels round the last filled one were these, in eV.

```
 spin component 1
 k-point     1 :       0.2300    0.3530    0.4580
  band No.  band energies     occupation
    407      -1.1264      1.00000
    408      -1.0592      1.00000
    409      -1.0028      1.00000
    410      -0.9719      1.00000
    411      -0.9354      1.00000
    412      -0.8139      1.00000
    413      -0.4899      0.00000
    414      -0.4067      0.00000
    415      -0.3227      0.00000
    416      -0.2644      0.00000
    417      -0.2366      0.00000
    418      -0.1658      0.00000
 spin component 2
 k-point     1 :       0.2300    0.3530    0.4580
  band No.  band energies     occupation
    373      -1.1490      1.00000
    374      -1.1040      1.00000
    375      -1.0410      1.00000
    376      -0.9937      1.00000
    377      -0.9605      1.00000
    378      -0.8357      1.00000
    379      -0.6797      0.00000
    380      -0.6547      0.00000
    381      -0.6190      0.00000
    382      -0.5867      0.00000
    383      -0.5676      0.00000
    384      -0.5304      0.00000
```

The mean potential at the atoms differs from the perfect cell's so that +0.065 eV is added to each, and the perfect cell's highest filled level, −0.709 eV, is taken away. The shares are from VASP's projections on the atoms.

| Spin | Band | Level (eV) | Filling | Atoms spanned | Largest shares |
|---|---|---|---|---|---|
| up | 412 | −0.04 | 1.00 | 12.2 | O42 15%, O27 14%, O15 12% |
| up | 413 | 0.28 | 0.00 | 2.1 | O65 50%, O72 47% |
| down | 378 | −0.06 | 1.00 | 9.9 | O42 19%, O27 17%, O15 10% |
| down | 379 | 0.09 | 0.00 | 6.2 | O68 26%, O71 26%, O9 10% |

E_defect − E_perfect = −1327.5386 − (−1355.9388) = 28.400 eV.

With the second sampling of k the same atoms gave this.

```
   1 F= -.13275589E+04 E0= -.13275589E+04  d E =-.520001E-10  mag=    33.9995
```

There the difference is −1327.5589 − (−1355.9691) = 28.410 eV. The error bar is √(0.010² + 0.015²), which is rounded to 0.02 eV.

Against the pure elements, with E_F = 0, E_f = 28.400 − (−13.638) + (−33.664) = 8.37 ± 0.02 eV. It becomes 8.37 − (−2.87) + (−10.19) = 1.06 eV when Rb-rich and 8.37 − (−3.96) + (−10.19) = 2.14 eV when Rb-poor.

##### Charge −1

VASP printed this energy after each step of the relaxation, in eV, and then these last iterations.

```
   1 F= -.13227096E+04 E0= -.13227034E+04  d E =-.124981E-01  mag=    33.2868
   1 F= -.13251400E+04 E0= -.13251356E+04  d E =-.132514E+04  mag=    36.9980
   1 F= -.13268091E+04 E0= -.13268051E+04  d E =-.807574E-02  mag=    37.0075
   1 F= -.13267884E+04 E0= -.13267813E+04  d E =-.140945E-01  mag=    35.4696
   1 F= -.13266689E+04 E0= -.13266633E+04  d E =-.132667E+04  mag=    35.0128
   2 F= -.13272205E+04 E0= -.13272143E+04  d E =-.132722E+04  mag=    35.0095
   3 F= -.13274605E+04 E0= -.13274543E+04  d E =-.132746E+04  mag=    35.0113
   4 F= -.13274217E+04 E0= -.13274154E+04  d E =-.132742E+04  mag=    35.0692
   5 F= -.13248747E+04 E0= -.13248665E+04  d E =-.132487E+04  mag=    36.1949
   6 F= -.13274082E+04 E0= -.13274018E+04  d E =-.132741E+04  mag=    35.4515
   7 F= -.13270802E+04 E0= -.13270743E+04  d E =-.132708E+04  mag=    36.0466
   8 F= -.13273859E+04 E0= -.13273802E+04  d E =-.132739E+04  mag=    35.5481
   9 F= -.13275892E+04 E0= -.13275832E+04  d E =-.132759E+04  mag=    35.7500
  10 F= -.13275577E+04 E0= -.13275517E+04  d E =-.132756E+04  mag=    35.6803
  11 F= -.13277045E+04 E0= -.13276986E+04  d E =-.132770E+04  mag=    35.7268
  12 F= -.13273234E+04 E0= -.13273177E+04  d E =-.132732E+04  mag=    35.5842
  13 F= -.13277554E+04 E0= -.13277500E+04  d E =-.132776E+04  mag=    35.5106
  14 F= -.13275335E+04 E0= -.13275291E+04  d E =-.132753E+04  mag=    35.2264
  15 F= -.13278223E+04 E0= -.13278178E+04  d E =-.132782E+04  mag=    35.2495
  16 F= -.13277955E+04 E0= -.13277929E+04  d E =-.132780E+04  mag=    35.0004
  17 F= -.13279047E+04 E0= -.13279016E+04  d E =-.132790E+04  mag=    35.0375
  18 F= -.13278567E+04 E0= -.13278544E+04  d E =-.132786E+04  mag=    35.0037
  19 F= -.13279753E+04 E0= -.13279729E+04  d E =-.132798E+04  mag=    35.0071
  20 F= -.13278876E+04 E0= -.13278858E+04  d E =-.132789E+04  mag=    35.0000
  21 F= -.13280143E+04 E0= -.13280123E+04  d E =-.132801E+04  mag=    35.0009
  22 F= -.13279678E+04 E0= -.13279665E+04  d E =-.132797E+04  mag=    35.0000
  23 F= -.13280404E+04 E0= -.13280388E+04  d E =-.132804E+04  mag=    35.0001
  24 F= -.13280390E+04 E0= -.13280379E+04  d E =-.132804E+04  mag=    35.0000
  25 F= -.13280612E+04 E0= -.13280601E+04  d E =-.132806E+04  mag=    35.0000
  26 F= -.13280667E+04 E0= -.13280656E+04  d E =-.132807E+04  mag=    35.0000
  27 F= -.13280683E+04 E0= -.13280676E+04  d E =-.132807E+04  mag=    35.0000
  28 F= -.13280873E+04 E0= -.13280866E+04  d E =-.132809E+04  mag=    35.0000
  29 F= -.13279607E+04 E0= -.13279601E+04  d E =-.132796E+04  mag=    35.0000
  30 F= -.13280987E+04 E0= -.13280981E+04  d E =-.132810E+04  mag=    35.0000
  31 F= -.13280930E+04 E0= -.13280925E+04  d E =-.132809E+04  mag=    35.0000
  32 F= -.13281142E+04 E0= -.13281137E+04  d E =-.132811E+04  mag=    35.0000
  33 F= -.13280726E+04 E0= -.13280722E+04  d E =-.132807E+04  mag=    35.0000
  34 F= -.13281271E+04 E0= -.13281267E+04  d E =-.132813E+04  mag=    35.0000
  35 F= -.13281125E+04 E0= -.13281123E+04  d E =-.132811E+04  mag=    35.0000
  36 F= -.13281420E+04 E0= -.13281417E+04  d E =-.132814E+04  mag=    35.0000
  37 F= -.13281294E+04 E0= -.13281292E+04  d E =-.132813E+04  mag=    35.0000
  38 F= -.13281491E+04 E0= -.13281489E+04  d E =-.132815E+04  mag=    35.0000
  39 F= -.13270260E+04 E0= -.13270256E+04  d E =-.132703E+04  mag=    35.0000
  40 F= -.13281347E+04 E0= -.13281345E+04  d E =-.132813E+04  mag=    35.0000
  41 F= -.13280954E+04 E0= -.13280952E+04  d E =-.132810E+04  mag=    35.0000
  42 F= -.13281475E+04 E0= -.13281474E+04  d E =-.132815E+04  mag=    35.0000
  43 F= -.13281341E+04 E0= -.13281340E+04  d E =-.132813E+04  mag=    35.0000
  44 F= -.13281578E+04 E0= -.13281576E+04  d E =-.132816E+04  mag=    35.0000
  45 F= -.13281550E+04 E0= -.13281549E+04  d E =-.132815E+04  mag=    35.0000
  46 F= -.13281593E+04 E0= -.13281592E+04  d E =-.132816E+04  mag=    35.0000
  47 F= -.13279470E+04 E0= -.13279470E+04  d E =-.132795E+04  mag=    35.0000
  48 F= -.13281585E+04 E0= -.13281584E+04  d E =-.132816E+04  mag=    35.0000
  49 F= -.13281551E+04 E0= -.13281550E+04  d E =-.132816E+04  mag=    35.0000
  50 F= -.13281679E+04 E0= -.13281678E+04  d E =-.132817E+04  mag=    35.0000
  51 F= -.13281687E+04 E0= -.13281686E+04  d E =-.132817E+04  mag=    35.0000
  52 F= -.13281697E+04 E0= -.13281696E+04  d E =-.132817E+04  mag=    35.0000
  53 F= -.13270496E+04 E0= -.13270496E+04  d E =-.132705E+04  mag=    35.0000
  54 F= -.13281416E+04 E0= -.13281416E+04  d E =-.132814E+04  mag=    35.0000
  55 F= -.13281714E+04 E0= -.13281713E+04  d E =-.132817E+04  mag=    35.0000
  56 F= -.13281565E+04 E0= -.13281565E+04  d E =-.132816E+04  mag=    35.0000
  57 F= -.13281339E+04 E0= -.13281339E+04  d E =-.132813E+04  mag=    35.0000
   1 F= -.13281608E+04 E0= -.13281607E+04  d E =-.758813E-04  mag=    35.0000

       N       E                     dE             d eps       ncg     rms          rms(c)
DAV:   1    -0.132816066330E+04   -0.13282E+04   -0.31010E-03  1125   0.213E-01    0.123E-01
DAV:   2    -0.132816073161E+04   -0.68315E-04   -0.48703E-04   960   0.146E-01    0.120E-01
DAV:   3    -0.132816075255E+04   -0.20939E-04   -0.32155E-04   960   0.123E-01
   1 F= -.13281608E+04 E0= -.13281607E+04  d E =-.758813E-04  mag=    35.0000

  free  energy   TOTEN  =     -1328.16075255 eV
  energy  without entropy=    -1328.16067667  energy(sigma->0) =    -1328.16071461
```

It started from the perfect crystal's positions, with the bonds round one or two ions bent to hold the extra charge, slightly shaken. In 62 steps F fell by 5.45 eV, E0 ended at −1328.1607 eV, and the largest force ended at 0.284 eV/Å. The cell's moment is 35.00 μB, against 36.00 without the defect. The last 59 of those steps, a run of their own, and the second sampling of k took 245 min of wall time on 60 CPU cores.

Its atoms are O 1 to 72, Cl 73 to 90, Rb 91 to 109 and Er 110 to 120. These are the relaxed atoms nearest to the defect, and any others that moved far, with the moments that VASP found in their spheres.

| Atom | From the defect (Å) | Offset x, y, z (Å) | Moved (Å) | Moment (μB) |
|---|---|---|---|---|
| Rb97 (the defect's) | 0.00 | 0.00 0.00 0.00 | 0.70 | 0.00 |
| O54 | 2.61 | −2.55 −0.50 −0.18 | 0.45 | 0.00 |
| O49 | 2.67 | 1.67 −2.06 0.24 | 0.32 | 0.00 |
| O13 | 2.68 | 1.43 2.17 0.68 | 0.36 | 0.00 |
| O3 | 2.87 | −1.18 1.31 2.26 | 0.29 | −0.49 |
| O50 | 2.91 | 2.04 −1.38 1.54 | 0.28 | 0.00 |
| Cl77 | 3.04 | 0.31 0.23 −3.02 | 0.92 | 0.00 |
| O18 | 3.08 | −1.90 2.39 0.35 | 0.32 | −0.34 |
| O63 | 3.24 | −1.30 −2.24 1.94 | 0.51 | 0.49 |
| Er110 | 3.44 | −3.06 0.71 1.41 | 0.19 | 0.03 |
| Er113 | 3.68 | 3.29 0.84 1.41 | 0.07 | 0.00 |
| Er119 | 3.74 | −2.79 −2.48 0.29 | 0.23 | −0.02 |
| Rb107 | 3.76 | 0.54 −3.04 −2.15 | 0.07 | 0.00 |
| Er112 | 3.78 | −0.41 3.28 1.83 | 0.24 | 0.02 |
| O14 | 3.84 | 1.85 2.68 2.03 | 0.31 | 0.00 |
| Rb92 | 3.98 | −2.92 0.44 −2.67 | 0.33 | 0.00 |
| Rb108 | 5.88 | −2.58 −2.96 4.38 | 0.31 | 0.00 |
| Rb106 | 6.07 | −0.14 −0.19 −6.06 | 0.75 | 0.00 |
| O9 | 8.50 | 0.94 1.43 −8.32 | 0.42 | 0.77 |
| O72 | 8.63 | −1.63 −1.53 −8.34 | 0.46 | −0.80 |
| O44 | 9.40 | 3.84 5.03 6.95 | 0.32 | 0.77 |
| O4 | 9.59 | 1.35 1.08 −9.44 | 0.49 | 0.82 |
| O65 | 9.71 | −1.72 −1.13 −9.49 | 0.30 | −0.84 |
| O64 | 9.82 | 1.83 −2.11 −9.41 | 0.31 | 0.82 |

VASP's levels round the last filled one were these, in eV.

```
 spin component 1
 k-point     1 :       0.2300    0.3530    0.4580
  band No.  band energies     occupation
    408      -1.3030      1.00000
    409      -1.2576      1.00000
    410      -1.2027      1.00000
    411      -1.1516      1.00000
    412      -1.0930      1.00000
    413      -0.9703      1.00000
    414      -0.4224      0.00000
    415      -0.3355      0.00000
    416      -0.2623      0.00000
    417      -0.1997      0.00000
    418      -0.1799      0.00000
    419      -0.1098      0.00000
 spin component 2
 k-point     1 :       0.2300    0.3530    0.4580
  band No.  band energies     occupation
    373      -1.2518      1.00000
    374      -1.1855      1.00000
    375      -1.1464      1.00000
    376      -1.0831      1.00000
    377      -0.9807      1.00000
    378      -0.5780      0.99922
    379      -0.4885      0.00078
    380      -0.4512      0.00000
    381      -0.3212      0.00000
    382      -0.3026      0.00000
    383      -0.2878      0.00000
    384      -0.2633      0.00000
```

The mean potential at the atoms differs from the perfect cell's so that +0.016 eV is added to each, and the perfect cell's highest filled level, −0.709 eV, is taken away. The shares are from VASP's projections on the atoms.

| Spin | Band | Level (eV) | Filling | Atoms spanned | Largest shares |
|---|---|---|---|---|---|
| up | 413 | −0.24 | 1.00 | 11.2 | O42 17%, O27 13%, O15 12% |
| up | 414 | 0.30 | 0.00 | 2.1 | O65 51%, O72 46% |
| down | 378 | 0.15 | 1.00 | 29.5 | O9 5%, O4 5%, O68 5% |
| down | 379 | 0.24 | 0.00 | 23.4 | O71 8%, O68 8%, O23 6% |

The defect, or an ion beside it, has given up one or more of the electrons that its nominal charge would keep. The orbital that holds the electron, or part of it, spans 29.5 atoms and lies near the conduction band's edge, so the electron has gone to the band. From this start the defect doesn't localise that carrier, so this isn't counted as a charge state of its own. The carrier is taken as free, which leaves out any weaker binding.

##### Its transition levels

Of these states, that at 0 is lowest for every Fermi level in the gap. This leaves out charge −2, for which no run reached a usable energy, and which could add a level.

#### The Rb-on-Cl antisite, on site Cl3

##### Charge +1

VASP printed this energy after each step of the relaxation, in eV, and then these last iterations.

```
   1 F= -.13585983E+04 E0= -.13585932E+04  d E =-.102068E-01  mag=    35.0952
   1 F= -.13586074E+04 E0= -.13586026E+04  d E =-.946061E-02  mag=    35.0730
   1 F= -.13585917E+04 E0= -.13585858E+04  d E =-.117613E-01  mag=    35.6552
   1 F= -.13610572E+04 E0= -.13610508E+04  d E =-.136106E+04  mag=    35.4963
   2 F= -.13619667E+04 E0= -.13619618E+04  d E =-.136197E+04  mag=    35.1371
   3 F= -.13626362E+04 E0= -.13626317E+04  d E =-.136264E+04  mag=    35.1167
   4 F= -.13628564E+04 E0= -.13628526E+04  d E =-.136286E+04  mag=    35.1094
   5 F= -.13631039E+04 E0= -.13631004E+04  d E =-.136310E+04  mag=    35.0960
   6 F= -.13630864E+04 E0= -.13630832E+04  d E =-.136309E+04  mag=    35.1108
   7 F= -.13632037E+04 E0= -.13632008E+04  d E =-.136320E+04  mag=    35.1188
   8 F= -.13631909E+04 E0= -.13631884E+04  d E =-.136319E+04  mag=    35.0911
   9 F= -.13632568E+04 E0= -.13632544E+04  d E =-.136326E+04  mag=    35.0961
  10 F= -.13632213E+04 E0= -.13632192E+04  d E =-.136322E+04  mag=    35.0974
  11 F= -.13632771E+04 E0= -.13632749E+04  d E =-.136328E+04  mag=    35.0878
  12 F= -.13632862E+04 E0= -.13632844E+04  d E =-.136329E+04  mag=    35.0897
  13 F= -.13632848E+04 E0= -.13632830E+04  d E =-.136328E+04  mag=    35.0922
  14 F= -.13632841E+04 E0= -.13632825E+04  d E =-.136328E+04  mag=    35.0791
  15 F= -.13622045E+04 E0= -.13622031E+04  d E =-.136220E+04  mag=    35.0905
  16 F= -.13632489E+04 E0= -.13632475E+04  d E =-.136325E+04  mag=    35.0726
  17 F= -.13632965E+04 E0= -.13632950E+04  d E =-.136330E+04  mag=    35.0794
  18 F= -.13632951E+04 E0= -.13632936E+04  d E =-.136330E+04  mag=    35.0877
  19 F= -.13633047E+04 E0= -.13633033E+04  d E =-.136330E+04  mag=    35.0841
  20 F= -.13627435E+04 E0= -.13627421E+04  d E =-.136274E+04  mag=    35.0738
  21 F= -.13633079E+04 E0= -.13633067E+04  d E =-.136331E+04  mag=    35.0646
  22 F= -.13631502E+04 E0= -.13631493E+04  d E =-.136315E+04  mag=    35.0449
  23 F= -.13633124E+04 E0= -.13633114E+04  d E =-.136331E+04  mag=    35.0518
  24 F= -.13631622E+04 E0= -.13631618E+04  d E =-.136316E+04  mag=    35.0179
  25 F= -.13632955E+04 E0= -.13632947E+04  d E =-.136330E+04  mag=    35.0442
  26 F= -.13632620E+04 E0= -.13632615E+04  d E =-.136326E+04  mag=    35.0288
  27 F= -.13633201E+04 E0= -.13633197E+04  d E =-.136332E+04  mag=    35.0182
  28 F= -.13633195E+04 E0= -.13633192E+04  d E =-.136332E+04  mag=    35.0140
  29 F= -.13633400E+04 E0= -.13633396E+04  d E =-.136334E+04  mag=    35.0234
  30 F= -.13633464E+04 E0= -.13633461E+04  d E =-.136335E+04  mag=    35.0179
  31 F= -.13633543E+04 E0= -.13633539E+04  d E =-.136335E+04  mag=    35.0217
  32 F= -.13630351E+04 E0= -.13630345E+04  d E =-.136304E+04  mag=    35.0292
  33 F= -.13633665E+04 E0= -.13633661E+04  d E =-.136337E+04  mag=    35.0175
  34 F= -.13633189E+04 E0= -.13633183E+04  d E =-.136332E+04  mag=    35.0353
  35 F= -.13633814E+04 E0= -.13633808E+04  d E =-.136338E+04  mag=    35.0353
  36 F= -.13633754E+04 E0= -.13633748E+04  d E =-.136338E+04  mag=    35.0296
  37 F= -.13633975E+04 E0= -.13633969E+04  d E =-.136340E+04  mag=    35.0353
  38 F= -.13634062E+04 E0= -.13634058E+04  d E =-.136341E+04  mag=    35.0226
  39 F= -.13623169E+04 E0= -.13623168E+04  d E =-.136232E+04  mag=    35.0000
  40 F= -.13633933E+04 E0= -.13633930E+04  d E =-.136339E+04  mag=    35.0148
  41 F= -.13631898E+04 E0= -.13631897E+04  d E =-.136319E+04  mag=    35.0029
  42 F= -.13633893E+04 E0= -.13633891E+04  d E =-.136339E+04  mag=    35.0095
  43 F= -.13633176E+04 E0= -.13633174E+04  d E =-.136332E+04  mag=    35.0076
  44 F= -.13633916E+04 E0= -.13633914E+04  d E =-.136339E+04  mag=    35.0091
  45 F= -.13633702E+04 E0= -.13633700E+04  d E =-.136337E+04  mag=    35.0099
   1 F= -.13633955E+04 E0= -.13633954E+04  d E =-.200393E-03  mag=    35.0139

       N       E                     dE             d eps       ncg     rms          rms(c)
DAV:   1    -0.136339539128E+04   -0.13634E+04   -0.45474E-03  1290   0.249E-01    0.204E-01
DAV:   2    -0.136339546136E+04   -0.70080E-04   -0.69880E-04   960   0.173E-01    0.229E-01
DAV:   3    -0.136339546258E+04   -0.12198E-05   -0.45800E-04   960   0.128E-01
   1 F= -.13633955E+04 E0= -.13633954E+04  d E =-.200393E-03  mag=    35.0139

  free  energy   TOTEN  =     -1363.39546258 eV
  energy  without entropy=    -1363.39526219  energy(sigma->0) =    -1363.39536238
```

It started from the perfect crystal's positions, with the bonds round one or two ions bent to hold the extra charge, slightly shaken. In 49 steps F fell by 4.80 eV, E0 ended at −1363.3954 eV, and the largest force ended at 0.148 eV/Å. The cell's moment is 35.01 μB, against 36.00 without the defect. The last 47 of those steps, a run of their own, and the second sampling of k took 195 min of wall time on 60 CPU cores.

Its atoms are O 1 to 72, Cl 73 to 89, Rb 90 to 108 and Er 109 to 120. These are the relaxed atoms nearest to the defect, and any others that moved far, with the moments that VASP found in their spheres.

| Atom | From the defect (Å) | Offset x, y, z (Å) | Moved (Å) | Moment (μB) |
|---|---|---|---|---|
| Rb90 (the defect's) | 0.00 | 0.00 0.00 0.00 | 0.61 | 0.00 |
| O6 | 3.08 | 0.27 1.63 2.59 | 0.11 | 0.00 |
| Cl84 | 3.14 | −0.87 1.74 −2.46 | 0.69 | 0.00 |
| Cl75 | 3.27 | 2.16 −1.36 −2.05 | 0.74 | 0.00 |
| Rb98 | 3.34 | −0.39 3.30 0.37 | 0.52 | 0.00 |
| Cl82 | 3.41 | 2.63 2.11 0.54 | 0.28 | 0.00 |
| Er111 | 3.52 | −0.16 −0.27 3.51 | 0.44 | 0.00 |
| Rb94 | 3.58 | 3.26 −1.21 0.88 | 0.46 | 0.00 |
| O18 | 3.62 | 1.28 −1.70 2.93 | 0.16 | 0.00 |
| Rb106 | 3.70 | −3.46 −1.05 0.78 | 0.20 | 0.00 |
| O49 | 3.89 | −2.42 0.27 3.04 | 0.08 | 0.00 |
| Rb92 | 3.96 | 0.73 −3.89 0.13 | 0.27 | 0.00 |
| Rb108 | 4.05 | −0.65 −1.37 −3.76 | 0.82 | 0.01 |
| Cl76 | 4.09 | −3.39 2.20 0.62 | 0.25 | 0.00 |
| Rb93 | 4.17 | 2.29 1.90 −2.93 | 0.34 | 0.00 |
| O69 | 5.92 | −2.54 0.29 −5.34 | 0.38 | 0.74 |
| O12 | 6.46 | 1.10 −2.59 −5.81 | 0.54 | 0.80 |
| O36 | 6.87 | 0.01 4.12 −5.50 | 0.37 | 0.82 |
| O64 | 6.92 | −2.23 0.20 −6.54 | 0.53 | 0.80 |
| Rb95 | 7.33 | −0.20 −0.79 7.28 | 0.43 | 0.01 |
| O5 | 7.46 | 1.74 −2.42 −6.84 | 0.42 | 0.84 |
| O4 | 7.79 | −2.75 3.23 −6.53 | 0.36 | 0.80 |

VASP's levels round the last filled one were these, in eV.

```
 spin component 1
 k-point     1 :       0.2300    0.3530    0.4580
  band No.  band energies     occupation
    408      -1.4110      1.00000
    409      -1.3053      1.00000
    410      -1.2668      1.00000
    411      -1.2076      1.00000
    412      -1.1107      1.00000
    413      -0.9849      1.00000
    414      -0.2416      0.00222
    415      -0.1517      0.00000
    416      -0.0130      0.00000
    417       0.0523      0.00000
    418       0.0708      0.00000
    419       0.1348      0.00000
 spin component 2
 k-point     1 :       0.2300    0.3530    0.4580
  band No.  band energies     occupation
    373      -1.3048      1.00000
    374      -1.2666      1.00000
    375      -1.2073      1.00000
    376      -1.1103      1.00000
    377      -0.9842      1.00000
    378      -0.3220      0.99775
    379      -0.2250      0.00003
    380      -0.1870      0.00000
    381      -0.0976      0.00000
    382      -0.0492      0.00000
    383      -0.0242      0.00000
    384      -0.0070      0.00000
```

The mean potential at the atoms differs from the perfect cell's so that −0.062 eV is added to each, and the perfect cell's highest filled level, −0.709 eV, is taken away. The shares are from VASP's projections on the atoms.

| Spin | Band | Level (eV) | Filling | Atoms spanned | Largest shares |
|---|---|---|---|---|---|
| up | 413 | −0.34 | 1.00 | 8.6 | O66 24%, O63 18%, O30 9% |
| up | 414 | 0.41 | 0.00 | 2.1 | O17 52%, O24 46% |
| down | 378 | 0.33 | 1.00 | 19.1 | O4 10%, O9 9%, O69 8% |
| down | 379 | 0.42 | 0.00 | 13.5 | O47 13%, O52 13%, O44 12% |

The defect, or an ion beside it, has given up one or more of the electrons that its nominal charge would keep. The orbital that holds the electron, or part of it, spans 19.1 atoms and lies near the conduction band's edge, so the electron has gone to the band. From this start the defect doesn't localise that carrier, so this isn't counted as a charge state of its own. The carrier is taken as free, which leaves out any weaker binding.

##### Charge 0

VASP printed this energy after each step of the relaxation, in eV, and then these last iterations.

```
   1 F= -.13612048E+04 E0= -.13611989E+04  d E =-.117027E-01  mag=    34.3855
   1 F= -.13620687E+04 E0= -.13620624E+04  d E =-.136207E+04  mag=    34.3598
   2 F= -.13627576E+04 E0= -.13627524E+04  d E =-.136276E+04  mag=    34.3540
   3 F= -.13627695E+04 E0= -.13627656E+04  d E =-.136277E+04  mag=    34.2817
   4 F= -.13630261E+04 E0= -.13630228E+04  d E =-.136303E+04  mag=    34.2323
   5 F= -.13630294E+04 E0= -.13630262E+04  d E =-.136303E+04  mag=    34.2385
   6 F= -.13630667E+04 E0= -.13630636E+04  d E =-.136307E+04  mag=    34.2497
   7 F= -.13630098E+04 E0= -.13630071E+04  d E =-.136301E+04  mag=    34.2169
   8 F= -.13632545E+04 E0= -.13632518E+04  d E =-.136325E+04  mag=    34.2060
   9 F= -.13631804E+04 E0= -.13631778E+04  d E =-.136318E+04  mag=    34.2174
  10 F= -.13633172E+04 E0= -.13633144E+04  d E =-.136332E+04  mag=    34.2272
  11 F= -.13633236E+04 E0= -.13633211E+04  d E =-.136332E+04  mag=    34.1981
  12 F= -.13633752E+04 E0= -.13633726E+04  d E =-.136338E+04  mag=    34.2109
  13 F= -.13633831E+04 E0= -.13633804E+04  d E =-.136338E+04  mag=    34.2189
  14 F= -.13633915E+04 E0= -.13633890E+04  d E =-.136339E+04  mag=    34.2002
   1 F= -.13634036E+04 E0= -.13634035E+04  d E =-.346344E-04  mag=    34.2056
   1 F= -.13633995E+04 E0= -.13633994E+04  d E =-.268223E-03  mag=    34.2265
   1 F= -.13632417E+04 E0= -.13632395E+04  d E =-.136324E+04  mag=    34.1695
   2 F= -.13572761E+04 E0= -.13572742E+04  d E =-.135728E+04  mag=    34.1410
   3 F= -.13630776E+04 E0= -.13630752E+04  d E =-.136308E+04  mag=    34.1971
   4 F= -.13632668E+04 E0= -.13632644E+04  d E =-.136327E+04  mag=    34.1945
   5 F= -.13633195E+04 E0= -.13633172E+04  d E =-.136332E+04  mag=    34.1818
   6 F= -.13634200E+04 E0= -.13634175E+04  d E =-.136342E+04  mag=    34.1998
   7 F= -.13634116E+04 E0= -.13634091E+04  d E =-.136341E+04  mag=    34.2005
   8 F= -.13634322E+04 E0= -.13634296E+04  d E =-.136343E+04  mag=    34.2201
   9 F= -.13626607E+04 E0= -.13626585E+04  d E =-.136266E+04  mag=    34.1712
  10 F= -.13634679E+04 E0= -.13634654E+04  d E =-.136347E+04  mag=    34.1993
  11 F= -.13633306E+04 E0= -.13633281E+04  d E =-.136333E+04  mag=    34.2050
  12 F= -.13634879E+04 E0= -.13634853E+04  d E =-.136349E+04  mag=    34.2101
  13 F= -.13634556E+04 E0= -.13634533E+04  d E =-.136346E+04  mag=    34.1831
   1 F= -.13634965E+04 E0= -.13634964E+04  d E =-.936080E-04  mag=    34.2058
   1 F= -.13634946E+04 E0= -.13634940E+04  d E =-.115510E-02  mag=    34.1918
   1 F= -.13633852E+04 E0= -.13633828E+04  d E =-.136339E+04  mag=    34.1899
   2 F= -.13635121E+04 E0= -.13635096E+04  d E =-.136351E+04  mag=    34.1946
   3 F= -.13634926E+04 E0= -.13634903E+04  d E =-.136349E+04  mag=    34.1804
   4 F= -.13635044E+04 E0= -.13635019E+04  d E =-.136350E+04  mag=    34.2013
   5 F= -.13634786E+04 E0= -.13634764E+04  d E =-.136348E+04  mag=    34.1734
   6 F= -.13635304E+04 E0= -.13635280E+04  d E =-.136353E+04  mag=    34.1819
   7 F= -.13635212E+04 E0= -.13635190E+04  d E =-.136352E+04  mag=    34.1617
   8 F= -.13635301E+04 E0= -.13635280E+04  d E =-.136353E+04  mag=    34.1604
   9 F= -.13634785E+04 E0= -.13634763E+04  d E =-.136348E+04  mag=    34.1673
  10 F= -.13635422E+04 E0= -.13635401E+04  d E =-.136354E+04  mag=    34.1625
  11 F= -.13634734E+04 E0= -.13634712E+04  d E =-.136347E+04  mag=    34.1758
  12 F= -.13635523E+04 E0= -.13635501E+04  d E =-.136355E+04  mag=    34.1677
  13 F= -.13635490E+04 E0= -.13635470E+04  d E =-.136355E+04  mag=    34.1546
  14 F= -.13635571E+04 E0= -.13635549E+04  d E =-.136356E+04  mag=    34.1702
  15 F= -.13634419E+04 E0= -.13634396E+04  d E =-.136344E+04  mag=    34.1764
  16 F= -.13635585E+04 E0= -.13635563E+04  d E =-.136356E+04  mag=    34.1666
  17 F= -.13635093E+04 E0= -.13635072E+04  d E =-.136351E+04  mag=    34.1613
  18 F= -.13635588E+04 E0= -.13635566E+04  d E =-.136356E+04  mag=    34.1711
  19 F= -.13635467E+04 E0= -.13635446E+04  d E =-.136355E+04  mag=    34.1589
  20 F= -.13635388E+04 E0= -.13635369E+04  d E =-.136354E+04  mag=    34.1394
  21 F= -.13635276E+04 E0= -.13635256E+04  d E =-.136353E+04  mag=    34.1483
   1 F= -.13635305E+04 E0= -.13635286E+04  d E =-.366193E-02  mag=    34.1336
   1 F= -.13635698E+04 E0= -.13635698E+04  d E =-.646262E-04  mag=    34.1670

       N       E                     dE             d eps       ncg     rms          rms(c)
...
DAV:   2    -0.136357198433E+04   -0.22913E-02   -0.76533E-03  1305   0.265E-01    0.471E+00
DAV:   3    -0.136352660846E+04    0.45376E-01   -0.14850E-02  1485   0.248E-01    0.360E+00
DAV:   4    -0.136354257161E+04   -0.15963E-01   -0.33225E-03  1095   0.218E-01    0.108E+00
DAV:   5    -0.136356674576E+04   -0.24174E-01   -0.12390E-02  1560   0.168E-01    0.621E-01
DAV:   6    -0.136356992408E+04   -0.31783E-02   -0.49462E-03  1335   0.165E-01    0.793E-01
DAV:   7    -0.136356982629E+04    0.97793E-04   -0.51366E-04   990   0.137E-01
   1 F= -.13635698E+04 E0= -.13635698E+04  d E =-.646262E-04  mag=    34.1670

  free  energy   TOTEN  =     -1363.56982629 eV
  energy  without entropy=    -1363.56976166  energy(sigma->0) =    -1363.56979398
```

It started from PET-OMat's structure, with the bonds round one or two ions bent to hold the extra charge, slightly shaken. In 55 steps F fell by 2.37 eV, E0 ended at −1363.5698 eV, and the largest force ended at 0.156 eV/Å. The optimiser still expected 0.21 eV from the forces, but its steps no longer bore that out: the lowest energy so far fell by only 0.013 eV over the last eight. That is taken as what is left in the error bar, and the energy is an upper bound. The cell's moment is 34.00 μB, against 36.00 without the defect. The last 24 of those steps, a run of their own, and the second sampling of k took 99 min of wall time on 60 CPU cores.

Its atoms are O 1 to 72, Cl 73 to 89, Rb 90 to 108 and Er 109 to 120. These are the relaxed atoms nearest to the defect, and any others that moved far, with the moments that VASP found in their spheres.

| Atom | From the defect (Å) | Offset x, y, z (Å) | Moved (Å) | Moment (μB) |
|---|---|---|---|---|
| Rb90 (the defect's) | 0.00 | 0.00 0.00 0.00 | 0.65 | 0.00 |
| Cl84 | 3.11 | −0.72 1.89 −2.37 | 0.55 | 0.00 |
| O6 | 3.22 | 0.39 1.63 2.75 | 0.16 | 0.00 |
| Cl75 | 3.23 | 2.25 −1.27 −1.94 | 0.73 | 0.00 |
| Rb98 | 3.37 | −0.27 3.32 0.53 | 0.50 | 0.00 |
| Cl82 | 3.54 | 2.74 2.14 0.68 | 0.32 | 0.00 |
| Rb106 | 3.65 | −3.37 −1.02 0.96 | 0.22 | 0.00 |
| Er111 | 3.67 | −0.03 −0.28 3.66 | 0.40 | 0.00 |
| Rb94 | 3.69 | 3.34 −1.19 0.99 | 0.39 | 0.00 |
| O18 | 3.79 | 1.38 −1.74 3.07 | 0.12 | 0.00 |
| O49 | 3.95 | −2.29 0.25 3.21 | 0.09 | 0.00 |
| Rb92 | 3.97 | 0.88 −3.86 0.34 | 0.27 | 0.00 |
| Cl76 | 4.01 | −3.25 2.21 0.77 | 0.27 | 0.00 |
| Rb108 | 4.05 | −0.52 −1.27 −3.81 | 1.04 | 0.00 |
| Cl87 | 4.15 | −3.30 −1.29 −2.17 | 0.33 | 0.00 |
| Rb93 | 4.26 | 2.45 1.97 −2.88 | 0.49 | 0.00 |
| Rb105 | 5.12 | −3.90 1.92 −2.70 | 0.30 | 0.00 |
| O69 | 6.04 | −2.34 0.51 −5.55 | 0.59 | 0.75 |
| O12 | 6.29 | 1.36 −2.31 −5.69 | 0.48 | 0.77 |
| O57 | 6.65 | −2.03 −3.52 −5.27 | 0.37 | 0.70 |
| O9 | 6.80 | −2.96 3.66 −4.90 | 0.41 | 0.67 |
| O5 | 7.34 | 1.98 −2.15 −6.73 | 0.42 | 0.84 |
| O4 | 7.48 | −2.69 3.40 −6.09 | 0.49 | 0.79 |
| Rb95 | 7.56 | −0.03 −0.82 7.51 | 0.49 | 0.01 |

VASP's levels round the last filled one were these, in eV.

```
 spin component 1
 k-point     1 :       0.2300    0.3530    0.4580
  band No.  band energies     occupation
    408      -1.6131      1.00000
    409      -1.5084      1.00000
    410      -1.4705      1.00000
    411      -1.3810      1.00000
    412      -1.3070      1.00000
    413      -1.1928      1.00000
    414       0.0534      0.00064
    415       0.1331      0.00000
    416       0.1935      0.00000
    417       0.2226      0.00000
    418       0.2638      0.00000
    419       0.2752      0.00000
 spin component 2
 k-point     1 :       0.2300    0.3530    0.4580
  band No.  band energies     occupation
    374      -1.4710      1.00000
    375      -1.3816      1.00000
    376      -1.3073      1.00000
    377      -1.1926      1.00000
    378      -0.0924      1.00000
    379      -0.0375      0.99935
    380       0.0684      0.00001
    381       0.1115      0.00000
    382       0.1605      0.00000
    383       0.1708      0.00000
    384       0.1911      0.00000
    385       0.2068      0.00000
```

The mean potential at the atoms differs from the perfect cell's so that −0.113 eV is added to each, and the perfect cell's highest filled level, −0.709 eV, is taken away. The shares are from VASP's projections on the atoms.

| Spin | Band | Level (eV) | Filling | Atoms spanned | Largest shares |
|---|---|---|---|---|---|
| up | 413 | −0.60 | 1.00 | 9.4 | O66 21%, O63 17%, O30 11% |
| up | 414 | 0.65 | 0.00 | 2.1 | O17 52%, O24 45% |
| down | 379 | 0.56 | 1.00 | 19.6 | O57 10%, O52 10%, O44 7% |
| down | 380 | 0.66 | 0.00 | 15.1 | O69 15%, O64 13%, O68 9% |

The defect, or an ion beside it, has given up one or more of the electrons that its nominal charge would keep. The orbital that holds the electron, or part of it, spans 19.6 atoms and lies near the conduction band's edge, so the electron has gone to the band. From this start the defect doesn't localise that carrier, so this isn't counted as a charge state of its own. The carrier is taken as free, which leaves out any weaker binding.

##### Charge −1

VASP printed this energy after each step of the relaxation, in eV, and then these last iterations.

```
   1 F= -.13573477E+04 E0= -.13573390E+04  d E =-.174892E-01  mag=    34.8179
   1 F= -.13573460E+04 E0= -.13573394E+04  d E =-.130110E-01  mag=    34.8127
   1 F= -.13602644E+04 E0= -.13602547E+04  d E =-.136026E+04  mag=    34.4061
   2 F= -.13613040E+04 E0= -.13612946E+04  d E =-.136130E+04  mag=    34.3130
   3 F= -.13619000E+04 E0= -.13618911E+04  d E =-.136190E+04  mag=    34.1098
   4 F= -.13622393E+04 E0= -.13622309E+04  d E =-.136224E+04  mag=    34.0180
   5 F= -.13620245E+04 E0= -.13620162E+04  d E =-.136202E+04  mag=    34.0214
   6 F= -.13624472E+04 E0= -.13624387E+04  d E =-.136245E+04  mag=    34.0535
   7 F= -.13621922E+04 E0= -.13621835E+04  d E =-.136219E+04  mag=    34.0700
   8 F= -.13613815E+04 E0= -.13613744E+04  d E =-.136138E+04  mag=    33.7822
   9 F= -.13616846E+04 E0= -.13616798E+04  d E =-.136168E+04  mag=    33.4392
  10 F= -.13618233E+04 E0= -.13618182E+04  d E =-.136182E+04  mag=    33.4734
  11 F= -.13624479E+04 E0= -.13624429E+04  d E =-.136245E+04  mag=    33.4630
  12 F= -.13624947E+04 E0= -.13624896E+04  d E =-.136249E+04  mag=    33.5057
  13 F= -.13627199E+04 E0= -.13627151E+04  d E =-.136272E+04  mag=    33.4383
  14 F= -.13624639E+04 E0= -.13624587E+04  d E =-.136246E+04  mag=    33.5045
  15 F= -.13629638E+04 E0= -.13629587E+04  d E =-.136296E+04  mag=    33.4962
  16 F= -.13629936E+04 E0= -.13629882E+04  d E =-.136299E+04  mag=    33.5273
  17 F= -.13626787E+04 E0= -.13626737E+04  d E =-.136268E+04  mag=    33.4808
  18 F= -.13631408E+04 E0= -.13631362E+04  d E =-.136314E+04  mag=    33.4375
  19 F= -.13631202E+04 E0= -.13631163E+04  d E =-.136312E+04  mag=    33.3612
  20 F= -.13632152E+04 E0= -.13632110E+04  d E =-.136322E+04  mag=    33.3784
  21 F= -.13632166E+04 E0= -.13632118E+04  d E =-.136322E+04  mag=    33.4822
  22 F= -.13629771E+04 E0= -.13629728E+04  d E =-.136298E+04  mag=    33.3985
  23 F= -.13632355E+04 E0= -.13632313E+04  d E =-.136324E+04  mag=    33.3911
  24 F= -.13631548E+04 E0= -.13631514E+04  d E =-.136315E+04  mag=    33.2957
  25 F= -.13633091E+04 E0= -.13633055E+04  d E =-.136331E+04  mag=    33.3215
  26 F= -.13630813E+04 E0= -.13630754E+04  d E =-.136308E+04  mag=    33.6898
  27 F= -.13622845E+04 E0= -.13622804E+04  d E =-.136228E+04  mag=    33.3540
  28 F= -.13631832E+04 E0= -.13631789E+04  d E =-.136318E+04  mag=    33.4009
  29 F= -.13628093E+04 E0= -.13628058E+04  d E =-.136281E+04  mag=    33.3066
  30 F= -.13630881E+04 E0= -.13630834E+04  d E =-.136309E+04  mag=    33.4588
  31 F= -.13631969E+04 E0= -.13631942E+04  d E =-.136320E+04  mag=    33.2309
  32 F= -.13631819E+04 E0= -.13631786E+04  d E =-.136318E+04  mag=    33.2788
   1 F= -.13633004E+04 E0= -.13632990E+04  d E =-.281656E-02  mag=    33.3335

       N       E                     dE             d eps       ncg     rms          rms(c)
DAV:   1    -0.136329910802E+04   -0.13633E+04   -0.46939E-02  1515   0.214E-01    0.118E+00
DAV:   2    -0.136330144517E+04   -0.23372E-02   -0.31823E-03  1290   0.177E-01    0.120E+00
DAV:   3    -0.136330044759E+04    0.99758E-03   -0.47549E-04  1005   0.128E-01
   1 F= -.13633004E+04 E0= -.13632990E+04  d E =-.281656E-02  mag=    33.3335

  free  energy   TOTEN  =     -1363.30044759 eV
  energy  without entropy=    -1363.29763103  energy(sigma->0) =    -1363.29903931
```

It started from the perfect crystal's positions, with the bonds round one or two ions bent to hold the extra charge, slightly shaken. In 35 steps F fell by 5.95 eV, E0 ended at −1363.2990 eV, and the largest force ended at 0.578 eV/Å. The cell's moment is 33.10 μB, against 36.00 without the defect. The last 34 of those steps, a run of their own, and the second sampling of k took 245 min of wall time on 60 CPU cores.

Its atoms are O 1 to 72, Cl 73 to 89, Rb 90 to 108 and Er 109 to 120. These are the relaxed atoms nearest to the defect, and any others that moved far, with the moments that VASP found in their spheres.

| Atom | From the defect (Å) | Offset x, y, z (Å) | Moved (Å) | Moment (μB) |
|---|---|---|---|---|
| Rb90 (the defect's) | 0.00 | 0.00 0.00 0.00 | 0.51 | 0.00 |
| Cl84 | 3.09 | −0.71 1.90 −2.33 | 0.71 | 0.00 |
| O6 | 3.18 | 0.42 1.71 2.65 | 0.16 | 0.00 |
| Cl75 | 3.27 | 2.26 −1.26 −2.00 | 0.76 | 0.00 |
| Rb98 | 3.46 | −0.16 3.43 0.46 | 0.54 | 0.00 |
| Er111 | 3.57 | 0.00 −0.18 3.56 | 0.40 | 0.00 |
| Rb106 | 3.57 | −3.35 −0.89 0.85 | 0.21 | 0.00 |
| O18 | 3.66 | 1.41 −1.63 2.95 | 0.14 | 0.00 |
| Rb94 | 3.66 | 3.39 −1.09 0.86 | 0.38 | 0.00 |
| Cl82 | 3.69 | 2.83 2.29 0.62 | 0.22 | 0.00 |
| O49 | 3.82 | −2.26 0.32 3.06 | 0.09 | 0.00 |
| Rb92 | 3.89 | 0.96 −3.76 0.19 | 0.32 | 0.00 |
| Cl76 | 4.00 | −3.18 2.32 0.71 | 0.28 | 0.00 |
| Rb108 | 4.07 | −0.52 −1.28 −3.83 | 0.99 | 0.01 |
| Cl87 | 4.17 | −3.31 −1.29 −2.19 | 0.38 | 0.00 |
| Rb93 | 4.41 | 2.48 2.03 −3.04 | 0.54 | 0.00 |
| Cl88 | 4.48 | −2.16 −3.83 0.82 | 0.31 | 0.00 |
| Rb105 | 5.24 | −3.87 1.99 −2.91 | 0.41 | 0.00 |
| O69 | 5.72 | −2.46 0.61 −5.12 | 0.62 | 0.69 |
| Rb99 | 6.15 | −2.84 −4.61 −2.92 | 0.43 | 0.00 |
| O12 | 6.27 | 1.48 −2.35 −5.62 | 0.55 | 0.75 |
| O64 | 6.67 | −2.12 0.41 −6.31 | 0.66 | 0.77 |
| O57 | 6.72 | −1.87 −3.39 −5.49 | 0.40 | 0.67 |
| O9 | 6.91 | −2.77 3.59 −5.20 | 0.30 | 0.66 |

VASP's levels round the last filled one were these, in eV.

```
 spin component 1
 k-point     1 :       0.2300    0.3530    0.4580
  band No.  band energies     occupation
    408      -1.6364      1.00000
    409      -1.5500      1.00000
    410      -1.5025      1.00000
    411      -1.4559      1.00000
    412      -1.3276      1.00000
    413      -1.2308      1.00000
    414       0.2157      0.04785
    415       0.2644      0.00000
    416       0.2731      0.00000
    417       0.3520      0.00000
    418       0.3669      0.00000
    419       0.5329      0.00000
 spin component 2
 k-point     1 :       0.2300    0.3530    0.4580
  band No.  band energies     occupation
    375      -1.4577      1.00000
    376      -1.3287      1.00000
    377      -1.2308      1.00000
    378       0.0201      1.00000
    379       0.0872      1.00000
    380       0.1686      0.95215
    381       0.2852      0.00000
    382       0.3047      0.00000
    383       0.3136      0.00000
    384       0.3453      0.00000
    385       0.3613      0.00000
    386       0.3912      0.00000
```

The mean potential at the atoms differs from the perfect cell's so that −0.175 eV is added to each, and the perfect cell's highest filled level, −0.709 eV, is taken away. The shares are from VASP's projections on the atoms.

| Spin | Band | Level (eV) | Filling | Atoms spanned | Largest shares |
|---|---|---|---|---|---|
| up | 413 | −0.70 | 1.00 | 9.4 | O66 20%, O63 17%, O51 12% |
| up | 414 | 0.75 | 0.05 | 2.2 | O41 51%, O48 45% |
| down | 380 | 0.70 | 0.95 | 28.5 | O23 8%, O20 7%, O28 5% |
| down | 381 | 0.82 | 0.00 | 12.7 | O5 18%, O12 17%, O8 5% |

The defect, or an ion beside it, has given up one or more of the electrons that its nominal charge would keep. The orbital that holds the electron, or part of it, spans 28.5 atoms and lies near the conduction band's edge, so the electron has gone to the band. From this start the defect doesn't localise that carrier, so this isn't counted as a charge state of its own. The carrier is taken as free, which leaves out any weaker binding.

#### The Er vacancy, on site Er2

##### Charge +1

VASP printed this energy after each step of the relaxation, in eV, and then these last iterations.

```
   1 F= -.13063410E+04 E0= -.13063410E+04  d E =-.364352E-05  mag=    40.0000
   1 F= -.13077499E+04 E0= -.13077483E+04  d E =-.130775E+04  mag=    40.0000
   2 F= -.13076063E+04 E0= -.13076063E+04  d E =-.130761E+04  mag=    40.0000
   3 F= -.13083105E+04 E0= -.13083104E+04  d E =-.130831E+04  mag=    40.0000
   4 F= -.13085020E+04 E0= -.13085020E+04  d E =-.130850E+04  mag=    40.0000
   5 F= -.13081220E+04 E0= -.13081220E+04  d E =-.130812E+04  mag=    40.0000
   6 F= -.13087248E+04 E0= -.13087248E+04  d E =-.130872E+04  mag=    40.0000
   7 F= -.13084552E+04 E0= -.13084552E+04  d E =-.130846E+04  mag=    40.0000
   8 F= -.13088534E+04 E0= -.13088534E+04  d E =-.130885E+04  mag=    40.0000
   9 F= -.13086784E+04 E0= -.13086784E+04  d E =-.130868E+04  mag=    40.0000
  10 F= -.13089202E+04 E0= -.13089202E+04  d E =-.130892E+04  mag=    40.0000
  11 F= -.13089202E+04 E0= -.13089202E+04  d E =-.130892E+04  mag=    40.0000
  12 F= -.13089146E+04 E0= -.13089146E+04  d E =-.130891E+04  mag=    40.0000
  13 F= -.13088895E+04 E0= -.13088895E+04  d E =-.130889E+04  mag=    40.0000
  14 F= -.13089585E+04 E0= -.13089585E+04  d E =-.130896E+04  mag=    40.0000
  15 F= -.13089550E+04 E0= -.13089550E+04  d E =-.130895E+04  mag=    40.0000
  16 F= -.13089537E+04 E0= -.13089537E+04  d E =-.130895E+04  mag=    40.0000
  17 F= -.13089306E+04 E0= -.13089306E+04  d E =-.130893E+04  mag=    40.0000
  18 F= -.13089834E+04 E0= -.13089834E+04  d E =-.130898E+04  mag=    40.0000
  19 F= -.13089853E+04 E0= -.13089853E+04  d E =-.130899E+04  mag=    40.0000
  20 F= -.13089697E+04 E0= -.13089697E+04  d E =-.130897E+04  mag=    40.0000
  21 F= -.13089555E+04 E0= -.13089555E+04  d E =-.130896E+04  mag=    40.0000
  22 F= -.13089354E+04 E0= -.13089354E+04  d E =-.130894E+04  mag=    40.0000
  23 F= -.13089959E+04 E0= -.13089959E+04  d E =-.130900E+04  mag=    40.0000
   1 F= -.13089993E+04 E0= -.13089993E+04  d E =-.204836E-15  mag=    40.0000
   1 F= -.13088325E+04 E0= -.13088325E+04  d E =-.512969E-16  mag=    37.9827
   1 F= -.13077873E+04 E0= -.13077861E+04  d E =-.130779E+04  mag=    35.9958
   2 F= -.13089052E+04 E0= -.13089052E+04  d E =-.130891E+04  mag=    35.9607
   3 F= -.13088011E+04 E0= -.13088011E+04  d E =-.130880E+04  mag=    35.9643
   4 F= -.13089396E+04 E0= -.13089396E+04  d E =-.130894E+04  mag=    36.0022
   5 F= -.13089046E+04 E0= -.13089046E+04  d E =-.130890E+04  mag=    36.0016
   6 F= -.13089638E+04 E0= -.13089638E+04  d E =-.130896E+04  mag=    36.0021
   7 F= -.13089584E+04 E0= -.13089584E+04  d E =-.130896E+04  mag=    36.0007
   8 F= -.13089422E+04 E0= -.13089422E+04  d E =-.130894E+04  mag=    35.9974
   9 F= -.13089338E+04 E0= -.13089338E+04  d E =-.130893E+04  mag=    36.0012
  10 F= -.13088960E+04 E0= -.13088960E+04  d E =-.130890E+04  mag=    35.9995
  11 F= -.13089733E+04 E0= -.13089733E+04  d E =-.130897E+04  mag=    36.0009
  12 F= -.13089413E+04 E0= -.13089413E+04  d E =-.130894E+04  mag=    36.0004
  13 F= -.13089928E+04 E0= -.13089928E+04  d E =-.130899E+04  mag=    36.0000
  14 F= -.13089670E+04 E0= -.13089670E+04  d E =-.130897E+04  mag=    36.0016
  15 F= -.13090013E+04 E0= -.13090013E+04  d E =-.130900E+04  mag=    36.0000
  16 F= -.13089833E+04 E0= -.13089833E+04  d E =-.130898E+04  mag=    36.0000
  17 F= -.13089927E+04 E0= -.13089927E+04  d E =-.130899E+04  mag=    36.0008
  18 F= -.13089257E+04 E0= -.13089257E+04  d E =-.130893E+04  mag=    35.9988
  19 F= -.13090046E+04 E0= -.13090046E+04  d E =-.130900E+04  mag=    35.9992
  20 F= -.13089711E+04 E0= -.13089711E+04  d E =-.130897E+04  mag=    36.0008
  21 F= -.13090099E+04 E0= -.13090099E+04  d E =-.130901E+04  mag=    35.9993
  22 F= -.13090024E+04 E0= -.13090024E+04  d E =-.130900E+04  mag=    35.9997
  23 F= -.13090078E+04 E0= -.13090078E+04  d E =-.130901E+04  mag=    36.0000
  24 F= -.13089840E+04 E0= -.13089840E+04  d E =-.130898E+04  mag=    35.9997
  25 F= -.13090151E+04 E0= -.13090151E+04  d E =-.130902E+04  mag=    36.0008
  26 F= -.13089968E+04 E0= -.13089968E+04  d E =-.130900E+04  mag=    35.9999
  27 F= -.13090074E+04 E0= -.13090074E+04  d E =-.130901E+04  mag=    36.0003
  28 F= -.13089636E+04 E0= -.13089636E+04  d E =-.130896E+04  mag=    35.9995
   1 F= -.13090073E+04 E0= -.13090073E+04  d E =-.366713E-45  mag=    36.0001

       N       E                     dE             d eps       ncg     rms          rms(c)
...
DAV:  10    -0.130900952583E+04    0.10798E-02   -0.84041E-03  2104   0.241E-01    0.339E-01
DAV:  11    -0.130900862894E+04    0.89689E-03   -0.49538E-03  1880   0.201E-01    0.191E-01
DAV:  12    -0.130900812948E+04    0.49946E-03   -0.64142E-04  1088   0.147E-01    0.142E-01
DAV:  13    -0.130900776904E+04    0.36044E-03   -0.13557E-03  1224   0.142E-01    0.871E-02
DAV:  14    -0.130900742303E+04    0.34602E-03   -0.88670E-04  1072   0.146E-01    0.508E-02
DAV:  15    -0.130900727718E+04    0.14584E-03   -0.40413E-04   896   0.140E-01
   1 F= -.13090073E+04 E0= -.13090073E+04  d E =-.366713E-45  mag=    36.0001

  free  energy   TOTEN  =     -1309.00727718 eV
  energy  without entropy=    -1309.00727718  energy(sigma->0) =    -1309.00727718
```

It has 4 holes more than the nominal charges would give. It started from the perfect crystal's positions, with the bonds round one or two ions bent to hold the extra charge, slightly shaken. In 55 steps F fell by 2.67 eV, E0 ended at −1309.0073 eV, and the largest force ended at 0.369 eV/Å. The cell's moment is 36.00 μB, against 36.00 without the defect. The last 30 of those steps, a run of their own, and the second sampling of k took 298 min of wall time on 16 CPU cores.

Its atoms are O 1 to 72, Cl 73 to 90, Rb 91 to 108 and Er 109 to 119. These are the relaxed atoms nearest to the defect, and any others that moved far, with the moments that VASP found in their spheres.

| Atom | From the defect (Å) | Offset x, y, z (Å) | Moved (Å) | Moment (μB) |
|---|---|---|---|---|
| O54 | 2.06 | −1.90 −0.47 −0.65 | 0.31 | −0.56 |
| O49 | 2.49 | 1.74 −1.77 −0.29 | 0.23 | 0.00 |
| O63 | 2.64 | −1.22 −1.99 1.24 | 0.48 | −0.71 |
| O3 | 2.67 | −1.17 1.63 1.76 | 0.55 | −0.49 |
| O13 | 2.74 | 1.53 2.28 −0.10 | 0.26 | −0.01 |
| O50 | 2.74 | 2.22 −1.24 1.03 | 0.36 | 0.00 |
| Er109 | 3.09 | −2.86 0.87 0.78 | 0.22 | 0.04 |
| O18 | 3.17 | −1.89 2.53 −0.31 | 0.29 | −0.36 |
| Er119 | 3.40 | 0.73 −3.13 1.12 | 0.16 | 0.02 |
| Er112 | 3.43 | 3.22 0.92 0.77 | 0.29 | 0.01 |
| Cl77 | 3.45 | 0.41 0.50 −3.39 | 0.62 | 0.00 |
| Er111 | 3.62 | −0.31 3.44 1.09 | 0.17 | 0.02 |
| Er118 | 3.62 | −2.67 −2.42 −0.40 | 0.29 | 0.06 |
| O14 | 3.68 | 1.97 2.86 1.23 | 0.23 | 0.00 |
| Rb106 | 3.78 | 0.61 −2.58 −2.70 | 0.36 | 0.00 |
| Cl78 | 4.78 | −3.28 0.29 3.46 | 0.33 | −0.01 |
| Rb107 | 5.28 | −2.47 −2.81 3.73 | 0.34 | 0.00 |
| Rb105 | 6.42 | −0.05 0.02 −6.42 | 0.43 | 0.01 |

On the way, 5 of the magnetic ions' moments turned over, so this energy also has that change of spin order in it.

VASP's levels round the last filled one were these, in eV.

```
 spin component 1
 k-point     1 :       0.2300    0.3530    0.4580
  band No.  band energies     occupation
    404      -1.6322      1.00000
    405      -1.5832      1.00000
    406      -1.4985      1.00000
    407      -1.4326      1.00000
    408      -1.2794      1.00000
    409      -1.1795      1.00000
    410      -0.2953      0.00000
    411      -0.1819      0.00000
    412      -0.1321      0.00000
    413      -0.0408      0.00000
    414      -0.0155      0.00000
    415       0.0110      0.00000
 spin component 2
 k-point     1 :       0.2300    0.3530    0.4580
  band No.  band energies     occupation
    368      -1.6927      1.00000
    369      -1.6719      1.00000
    370      -1.5903      1.00000
    371      -1.4700      1.00000
    372      -1.4072      1.00000
    373      -1.1981      1.00000
    374      -0.6477      0.00000
    375      -0.6317      0.00000
    376      -0.5951      0.00000
    377      -0.5370      0.00000
    378      -0.5338      0.00000
    379      -0.5023      0.00000
```

The mean potential at the atoms differs from the perfect cell's so that +0.174 eV is added to each, and the perfect cell's highest filled level, −0.709 eV, is taken away. The shares are from VASP's projections on the atoms.

| Spin | Band | Level (eV) | Filling | Atoms spanned | Largest shares |
|---|---|---|---|---|---|
| up | 409 | −0.30 | 1.00 | 5 | O49 31%, O50 29%, O15 9% |
| up | 410 | 0.59 | 0.00 | 3.4 | O54 47%, O63 25%, O66 7% |
| down | 373 | −0.31 | 1.00 | 4.2 | O49 35%, O50 32%, O15 6% |
| down | 374 | 0.24 | 0.00 | 5.2 | O71 30%, O68 28%, O47 9% |

VASP's potentials at the atoms were these, in eV.

```
       1 -79.9596       2 -80.0039       3 -78.1150       4 -83.4241       5 -83.1858
       6 -77.2450       7 -83.4316       8 -83.4901       9 -83.4381      10 -83.3836
      11 -83.4759      12 -83.2241      13 -79.5502      14 -79.8209      15 -77.2166
      16 -83.1522      17 -83.2542      18 -77.7832      19 -83.4684      20 -83.6870
      21 -83.1726      22 -83.4806      23 -83.6753      24 -83.2693      25 -80.1927
      26 -80.1456      27 -77.3150      28 -83.3339      29 -83.1796      30 -77.5137
      31 -83.5539      32 -83.4407      33 -83.3519      34 -83.4242      35 -83.4263
      36 -83.2152      37 -80.1191      38 -80.1531      39 -78.1113      40 -83.2536
      41 -83.3783      42 -78.2245      43 -83.6343      44 -83.8048      45 -83.2765
      46 -83.6471      47 -83.8007      48 -83.3950      49 -79.1856      50 -79.4174
      51 -77.4655      52 -83.4038      53 -83.2880      54 -78.2354      55 -83.3979
      56 -83.5876      57 -83.4255      58 -83.5365      59 -83.5763      60 -83.3065
      61 -79.8833      62 -79.9055      63 -78.6898      64 -83.2527      65 -83.5002
      66 -78.2885      67 -83.5528      68 -83.8379      69 -83.2682      70 -83.5643
      71 -83.8259      72 -83.5313      73 -97.3981      74 -98.1021      75 -98.0690
      76 -97.2644      77 -97.0215      78 -98.2041      79 -97.4008      80 -98.3107
      81 -98.1560      82 -97.4621      83 -98.0143      84 -98.0778      85 -97.3036
      86 -98.3609      87 -98.3081      88 -97.3521      89 -98.1571      90 -98.3624
      91 -16.9647      92 -16.5093      93 -16.7185      94 -16.4832      95 -17.0895
      96 -16.7568      97 -16.8609      98 -16.3492      99 -16.8420     100 -16.6357
     101 -17.0151     102 -16.8521     103 -16.9761     104 -16.4807     105 -16.5038
     106 -16.3483     107 -17.1316     108 -16.7250     109 -40.8466     110 -40.5826
     111 -40.5453     112 -41.0115     113 -40.6085     114 -40.6798     115 -40.7223
     116 -40.9167     117 -40.9404     118 -40.6360     119 -40.9417
```

The point-charge model gives +0.216 eV for the images. Beyond 4.92 Å the 92 far atoms' potentials differ from the model's by +0.180 V, with a scatter of 0.268 V. So E_corr = 0.216 − (+1)(0.180) = +0.036 eV.

E_defect − E_perfect = −1309.0073 − (−1355.9388) = 46.932 eV.

With the second sampling of k the same atoms gave this.

```
   1 F= -.13090206E+04 E0= -.13090206E+04  d E =-.110412E-19  mag=    35.9999
```

There the difference is −1309.0206 − (−1355.9691) = 46.948 eV. The error bar is √(0.017² + 0.273² + 0.014²), which is rounded to 0.28 eV.

Against the pure elements, with E_F = 0, E_f = 46.932 + (0.036) + (−33.664) + (+1)(−0.704) = 12.60 ± 0.28 eV. It becomes 12.60 + (−10.19) = 2.41 eV when Rb-rich and 12.60 + (−10.19) = 2.41 eV when Rb-poor.

##### Charge 0

VASP printed this energy after each step of the relaxation, in eV, and then these last iterations.

```
   1 F= -.13091147E+04 E0= -.13091115E+04  d E =-.645739E-02  mag=    39.0000
   1 F= -.13076099E+04 E0= -.13076081E+04  d E =-.130761E+04  mag=    39.0000
   2 F= -.13094547E+04 E0= -.13094518E+04  d E =-.130945E+04  mag=    39.0000
   3 F= -.13088625E+04 E0= -.13088622E+04  d E =-.130886E+04  mag=    39.0000
   4 F= -.13096687E+04 E0= -.13096665E+04  d E =-.130967E+04  mag=    39.0000
   5 F= -.13085969E+04 E0= -.13085969E+04  d E =-.130860E+04  mag=    39.0000
   6 F= -.13097304E+04 E0= -.13097286E+04  d E =-.130973E+04  mag=    39.0000
   7 F= -.13092661E+04 E0= -.13092649E+04  d E =-.130927E+04  mag=    39.0000
   8 F= -.13097499E+04 E0= -.13097495E+04  d E =-.130975E+04  mag=    39.0000
   9 F= -.13096593E+04 E0= -.13096593E+04  d E =-.130966E+04  mag=    39.0000
  10 F= -.13098281E+04 E0= -.13098273E+04  d E =-.130983E+04  mag=    39.0000
  11 F= -.13098432E+04 E0= -.13098432E+04  d E =-.130984E+04  mag=    39.0000
  12 F= -.13097548E+04 E0= -.13097537E+04  d E =-.130975E+04  mag=    39.0000
  13 F= -.13098836E+04 E0= -.13098833E+04  d E =-.130988E+04  mag=    39.0000
  14 F= -.13098564E+04 E0= -.13098560E+04  d E =-.130986E+04  mag=    39.0000
  15 F= -.13098788E+04 E0= -.13098784E+04  d E =-.130988E+04  mag=    39.0000
  16 F= -.13098756E+04 E0= -.13098755E+04  d E =-.130988E+04  mag=    39.0000
  17 F= -.13098106E+04 E0= -.13098105E+04  d E =-.130981E+04  mag=    39.0000
  18 F= -.13099015E+04 E0= -.13099013E+04  d E =-.130990E+04  mag=    39.0000
  19 F= -.13098677E+04 E0= -.13098674E+04  d E =-.130987E+04  mag=    39.0000
   1 F= -.13099043E+04 E0= -.13099041E+04  d E =-.344502E-03  mag=    39.0000
   1 F= -.13099022E+04 E0= -.13099020E+04  d E =-.458362E-03  mag=    32.9660
   1 F= -.13087879E+04 E0= -.13087828E+04  d E =-.130879E+04  mag=    32.9532
   1 F= -.13098971E+04 E0= -.13098968E+04  d E =-.468078E-03  mag=    39.0000
   1 F= -.13098971E+04 E0= -.13098967E+04  d E =-.887520E-03  mag=    39.0000
   1 F= -.13086551E+04 E0= -.13086548E+04  d E =-.130866E+04  mag=    39.0000
   2 F= -.13098292E+04 E0= -.13098280E+04  d E =-.130983E+04  mag=    39.0000
   3 F= -.13099131E+04 E0= -.13099125E+04  d E =-.130991E+04  mag=    39.0000
   4 F= -.13099164E+04 E0= -.13099162E+04  d E =-.130992E+04  mag=    39.0000
   5 F= -.13098462E+04 E0= -.13098460E+04  d E =-.130985E+04  mag=    39.0000
   6 F= -.13099154E+04 E0= -.13099154E+04  d E =-.130992E+04  mag=    39.0000
   7 F= -.13099022E+04 E0= -.13099022E+04  d E =-.130990E+04  mag=    39.0000
   8 F= -.13098507E+04 E0= -.13098502E+04  d E =-.130985E+04  mag=    39.0000
   9 F= -.13099187E+04 E0= -.13099187E+04  d E =-.130992E+04  mag=    39.0000
  10 F= -.13098707E+04 E0= -.13098707E+04  d E =-.130987E+04  mag=    39.0000
  11 F= -.13099255E+04 E0= -.13099254E+04  d E =-.130993E+04  mag=    39.0000
  12 F= -.13098592E+04 E0= -.13098586E+04  d E =-.130986E+04  mag=    39.0000
  13 F= -.13099247E+04 E0= -.13099247E+04  d E =-.130992E+04  mag=    39.0000
  14 F= -.13099086E+04 E0= -.13099086E+04  d E =-.130991E+04  mag=    39.0000
  15 F= -.13098893E+04 E0= -.13098892E+04  d E =-.130989E+04  mag=    39.0000
  16 F= -.13098412E+04 E0= -.13098407E+04  d E =-.130984E+04  mag=    39.0000
  17 F= -.13099167E+04 E0= -.13099167E+04  d E =-.130992E+04  mag=    39.0000
  18 F= -.13099006E+04 E0= -.13099006E+04  d E =-.130990E+04  mag=    39.0000
   1 F= -.13099025E+04 E0= -.13099025E+04  d E =-.792717E-04  mag=    39.0000
   1 F= -.13099278E+04 E0= -.13099276E+04  d E =-.368581E-03  mag=    39.0000

       N       E                     dE             d eps       ncg     rms          rms(c)
DAV:   1    -0.130992769649E+04   -0.13099E+04   -0.16892E-03  1170   0.212E-01    0.793E-02
DAV:   2    -0.130992774545E+04   -0.48951E-04   -0.42097E-04   960   0.135E-01    0.571E-02
DAV:   3    -0.130992777276E+04   -0.27319E-04   -0.28992E-04   960   0.123E-01
   1 F= -.13099278E+04 E0= -.13099276E+04  d E =-.368581E-03  mag=    39.0000

  free  energy   TOTEN  =     -1309.92777276 eV
  energy  without entropy=    -1309.92740418  energy(sigma->0) =    -1309.92758847
```

It has 3 holes more than the nominal charges would give. It started from PET-OMat's structure, with the bonds round one or two ions bent to hold the extra charge, slightly shaken. In 45 steps F fell by 0.81 eV, E0 ended at −1309.9276 eV, and the largest force ended at 0.303 eV/Å. The cell's moment is 39.00 μB, against 36.00 without the defect. The last 21 of those steps, a run of their own, and the second sampling of k took 96 min of wall time on 60 CPU cores.

Its atoms are O 1 to 72, Cl 73 to 90, Rb 91 to 108 and Er 109 to 119. These are the relaxed atoms nearest to the defect, and any others that moved far, with the moments that VASP found in their spheres.

| Atom | From the defect (Å) | Offset x, y, z (Å) | Moved (Å) | Moment (μB) |
|---|---|---|---|---|
| O3 | 2.23 | −0.78 1.24 1.68 | 0.25 | 0.66 |
| O54 | 2.32 | −2.18 −0.26 −0.73 | 0.20 | 0.13 |
| O49 | 2.38 | 1.63 −1.71 −0.34 | 0.10 | 0.00 |
| O50 | 2.68 | 2.20 −1.20 0.96 | 0.27 | 0.01 |
| O13 | 2.70 | 1.50 2.25 −0.01 | 0.27 | 0.03 |
| Er109 | 3.03 | −2.77 0.98 0.75 | 0.13 | −0.05 |
| O63 | 3.03 | −1.31 −2.34 1.41 | 0.83 | 0.49 |
| Er119 | 3.36 | 0.68 −3.08 1.14 | 0.17 | −0.03 |
| O18 | 3.36 | −1.85 2.79 −0.29 | 0.23 | 0.40 |
| Cl77 | 3.44 | 0.42 0.49 −3.38 | 0.62 | 0.00 |
| Er118 | 3.48 | −2.62 −2.26 −0.36 | 0.19 | −0.02 |
| Er111 | 3.50 | −0.21 3.31 1.12 | 0.24 | −0.04 |
| Er112 | 3.53 | 3.33 0.95 0.67 | 0.16 | 0.00 |
| O14 | 3.69 | 2.01 2.82 1.28 | 0.27 | 0.00 |
| Rb106 | 3.85 | 0.58 −2.64 −2.74 | 0.31 | 0.00 |
| Rb107 | 5.31 | −2.54 −2.73 3.78 | 0.32 | 0.01 |
| Rb105 | 6.38 | −0.05 0.00 −6.38 | 0.40 | 0.00 |

VASP's levels round the last filled one were these, in eV.

```
 spin component 1
 k-point     1 :       0.2300    0.3530    0.4580
  band No.  band energies     occupation
    406      -1.3047      1.00000
    407      -1.2557      1.00000
    408      -1.1666      1.00000
    409      -1.0299      1.00000
    410      -0.9558      1.00000
    411      -0.9148      1.00000
    412      -0.4935      0.00000
    413      -0.4054      0.00000
    414      -0.3758      0.00000
    415      -0.3390      0.00000
    416      -0.2892      0.00000
    417      -0.2445      0.00000
 spin component 2
 k-point     1 :       0.2300    0.3530    0.4580
  band No.  band energies     occupation
    367      -1.1995      1.00000
    368      -1.1361      1.00000
    369      -1.0701      1.00000
    370      -0.9984      1.00000
    371      -0.9228      1.00000
    372      -0.8749      0.99555
    373      -0.8009      0.00445
    374      -0.7534      0.00000
    375      -0.7231      0.00000
    376      -0.7047      0.00000
    377      -0.6558      0.00000
    378      -0.6309      0.00000
```

The mean potential at the atoms differs from the perfect cell's so that +0.131 eV is added to each, and the perfect cell's highest filled level, −0.709 eV, is taken away. The shares are from VASP's projections on the atoms.

| Spin | Band | Level (eV) | Filling | Atoms spanned | Largest shares |
|---|---|---|---|---|---|
| up | 411 | −0.08 | 1.00 | 11 | O50 18%, O49 17%, O39 9% |
| up | 412 | 0.35 | 0.00 | 2.1 | O65 50%, O72 47% |
| down | 372 | −0.04 | 1.00 | 14.3 | O50 14%, O49 13%, O39 9% |
| down | 373 | 0.04 | 0.00 | 3.8 | O71 37%, O68 35%, O9 4% |

E_defect − E_perfect = −1309.9276 − (−1355.9388) = 46.011 eV.

With the second sampling of k the same atoms gave this.

```
   1 F= -.13099514E+04 E0= -.13099513E+04  d E =-.108040E-04  mag=    39.0000
```

There the difference is −1309.9513 − (−1355.9691) = 46.018 eV. The error bar is √(0.007² + 0.006²), which is rounded to 0.01 eV.

Against the pure elements, with E_F = 0, E_f = 46.011 + (−33.664) = 12.35 ± 0.01 eV. It becomes 12.35 + (−10.19) = 2.16 eV when Rb-rich and 12.35 + (−10.19) = 2.16 eV when Rb-poor.

##### Charge −1

VASP printed this energy after each step of the relaxation, in eV, and then these last iterations.

```
   1 F= -.13082398E+04 E0= -.13082313E+04  d E =-.169390E-01  mag=    36.9657
   1 F= -.13094407E+04 E0= -.13094344E+04  d E =-.130944E+04  mag=    37.0614
   2 F= -.13092240E+04 E0= -.13092179E+04  d E =-.130922E+04  mag=    37.1561
   3 F= -.13098980E+04 E0= -.13098918E+04  d E =-.130990E+04  mag=    37.1952
   4 F= -.13097225E+04 E0= -.13097161E+04  d E =-.130972E+04  mag=    37.0016
   5 F= -.13101423E+04 E0= -.13101361E+04  d E =-.131014E+04  mag=    37.1264
   6 F= -.13096961E+04 E0= -.13096902E+04  d E =-.130970E+04  mag=    37.1486
   1 F= -.13101687E+04 E0= -.13101643E+04  d E =-.899527E-02  mag=    38.0000
   1 F= -.13082668E+04 E0= -.13082607E+04  d E =-.130827E+04  mag=    38.0000
   2 F= -.13102176E+04 E0= -.13102118E+04  d E =-.131022E+04  mag=    38.0000
   3 F= -.13095556E+04 E0= -.13095499E+04  d E =-.130956E+04  mag=    38.0000
   4 F= -.13103124E+04 E0= -.13103066E+04  d E =-.131031E+04  mag=    38.0000
   5 F= -.13099958E+04 E0= -.13099902E+04  d E =-.131000E+04  mag=    38.0000
   6 F= -.13103324E+04 E0= -.13103266E+04  d E =-.131033E+04  mag=    38.0000
   7 F= -.13102263E+04 E0= -.13102210E+04  d E =-.131023E+04  mag=    38.0000
   8 F= -.13103407E+04 E0= -.13103351E+04  d E =-.131034E+04  mag=    38.0000
   9 F= -.13102137E+04 E0= -.13102079E+04  d E =-.131021E+04  mag=    38.0000
  10 F= -.13103460E+04 E0= -.13103404E+04  d E =-.131035E+04  mag=    38.0000
  11 F= -.13099823E+04 E0= -.13099768E+04  d E =-.130998E+04  mag=    38.0000
  12 F= -.13104002E+04 E0= -.13103946E+04  d E =-.131040E+04  mag=    38.0000
  13 F= -.13100986E+04 E0= -.13100927E+04  d E =-.131010E+04  mag=    38.0000
  14 F= -.13104209E+04 E0= -.13104152E+04  d E =-.131042E+04  mag=    38.0000
  15 F= -.13102040E+04 E0= -.13101984E+04  d E =-.131020E+04  mag=    38.0000
  16 F= -.13104310E+04 E0= -.13104253E+04  d E =-.131043E+04  mag=    38.0000
  17 F= -.13102434E+04 E0= -.13102377E+04  d E =-.131024E+04  mag=    38.0000
  18 F= -.13103362E+04 E0= -.13103308E+04  d E =-.131034E+04  mag=    38.0000
  19 F= -.13101973E+04 E0= -.13101922E+04  d E =-.131020E+04  mag=    38.0000
  20 F= -.13104466E+04 E0= -.13104410E+04  d E =-.131045E+04  mag=    38.0000
  21 F= -.13102578E+04 E0= -.13102532E+04  d E =-.131026E+04  mag=    38.0000
  22 F= -.13092179E+04 E0= -.13092160E+04  d E =-.130922E+04  mag=    38.0000
  23 F= -.13102791E+04 E0= -.13102757E+04  d E =-.131028E+04  mag=    38.0000
  24 F= -.13102224E+04 E0= -.13102194E+04  d E =-.131022E+04  mag=    38.0000
  25 F= -.13103235E+04 E0= -.13103203E+04  d E =-.131032E+04  mag=    38.0000
  26 F= -.13096372E+04 E0= -.13096343E+04  d E =-.130964E+04  mag=    38.0000
  27 F= -.13103890E+04 E0= -.13103867E+04  d E =-.131039E+04  mag=    38.0000
   1 F= -.13103947E+04 E0= -.13103922E+04  d E =-.505293E-02  mag=    38.0000
   1 F= -.13104522E+04 E0= -.13104465E+04  d E =-.114008E-01  mag=    38.0000

       N       E                     dE             d eps       ncg     rms          rms(c)
DAV:   1    -0.131045512597E+04   -0.13105E+04   -0.28913E-02  1740   0.238E-01    0.123E+00
DAV:   2    -0.131045514340E+04   -0.17432E-04   -0.21812E-03  1095   0.210E-01    0.164E+00
DAV:   3    -0.131045289515E+04    0.22483E-02   -0.86040E-04   960   0.163E-01    0.136E+00
DAV:   4    -0.131045220929E+04    0.68586E-03   -0.25863E-03   960   0.171E-01
   1 F= -.13104522E+04 E0= -.13104465E+04  d E =-.114008E-01  mag=    38.0000

  free  energy   TOTEN  =     -1310.45220929 eV
  energy  without entropy=    -1310.44080847  energy(sigma->0) =    -1310.44650888
```

It started from the perfect crystal's positions, with the bonds round one or two ions bent to hold the extra charge, slightly shaken. In 37 steps F fell by 2.21 eV, E0 ended at −1310.4465 eV, and the largest force ended at 0.317 eV/Å. The cell's moment is 38.00 μB, against 36.00 without the defect. The last 30 of those steps, a run of their own, and the second sampling of k took 207 min of wall time on 60 CPU cores.

Its atoms are O 1 to 72, Cl 73 to 90, Rb 91 to 108 and Er 109 to 119. These are the relaxed atoms nearest to the defect, and any others that moved far, with the moments that VASP found in their spheres.

| Atom | From the defect (Å) | Offset x, y, z (Å) | Moved (Å) | Moment (μB) |
|---|---|---|---|---|
| O54 | 1.99 | −1.82 −0.45 −0.68 | 0.31 | 0.49 |
| O63 | 2.45 | −1.41 −1.51 1.32 | 0.56 | 0.38 |
| O3 | 2.56 | −0.79 1.48 1.93 | 0.54 | 0.63 |
| O49 | 2.63 | 1.75 −1.94 −0.32 | 0.35 | 0.11 |
| O13 | 2.75 | 1.51 2.30 −0.05 | 0.30 | 0.01 |
| O50 | 2.76 | 2.18 −1.40 0.96 | 0.45 | 0.14 |
| Er109 | 2.81 | −2.55 0.78 0.88 | 0.48 | −0.04 |
| O18 | 3.09 | −1.77 2.52 −0.26 | 0.39 | 0.12 |
| Er119 | 3.11 | 0.32 −2.90 1.09 | 0.41 | −0.01 |
| Cl77 | 3.52 | 0.46 0.53 −3.45 | 0.67 | 0.00 |
| Er112 | 3.57 | 3.35 1.03 0.65 | 0.11 | 0.00 |
| Er118 | 3.58 | −2.66 −2.37 −0.34 | 0.24 | −0.04 |
| Er111 | 3.59 | −0.27 3.41 1.11 | 0.21 | −0.02 |
| O14 | 3.72 | 1.99 2.88 1.25 | 0.28 | 0.00 |
| Rb106 | 3.82 | 0.56 −2.60 −2.74 | 0.35 | 0.00 |
| Rb91 | 4.16 | −0.02 0.21 4.16 | 0.36 | 0.01 |
| O61 | 4.93 | −4.58 1.83 −0.10 | 0.40 | 0.10 |
| O62 | 5.07 | −4.29 2.41 1.21 | 0.38 | 0.08 |
| Rb105 | 6.45 | −0.03 0.02 −6.45 | 0.46 | 0.00 |

VASP's levels round the last filled one were these, in eV.

```
 spin component 1
 k-point     1 :       0.2300    0.3530    0.4580
  band No.  band energies     occupation
    406      -1.2821      1.00000
    407      -1.2219      1.00000
    408      -1.1464      1.00000
    409      -1.0976      1.00000
    410      -1.0622      1.00000
    411      -0.9296      1.00000
    412      -0.5239      0.00000
    413      -0.4459      0.00000
    414      -0.3959      0.00000
    415      -0.3452      0.00000
    416      -0.3103      0.00000
    417      -0.2515      0.00000
 spin component 2
 k-point     1 :       0.2300    0.3530    0.4580
  band No.  band energies     occupation
    368      -1.1940      1.00000
    369      -1.0897      1.00000
    370      -1.0717      1.00000
    371      -1.0075      1.00000
    372      -0.8956      1.00000
    373      -0.6680      0.53984
    374      -0.6650      0.45584
    375      -0.6295      0.00433
    376      -0.5823      0.00000
    377      -0.4720      0.00000
    378      -0.4583      0.00000
    379      -0.4520      0.00000
```

The mean potential at the atoms differs from the perfect cell's so that +0.090 eV is added to each, and the perfect cell's highest filled level, −0.709 eV, is taken away. The shares are from VASP's projections on the atoms.

| Spin | Band | Level (eV) | Filling | Atoms spanned | Largest shares |
|---|---|---|---|---|---|
| up | 411 | −0.13 | 1.00 | 11.2 | O27 17%, O42 16%, O39 10% |
| up | 412 | 0.28 | 0.00 | 2.1 | O65 50%, O72 47% |
| down | 373 | 0.13 | 0.54 | 13.6 | O50 17%, O49 14%, O61 11% |
| down | 374 | 0.13 | 0.46 | 20.8 | O50 12%, O49 10%, O61 7% |

The defect, or an ion beside it, has given up one or more of the electrons that its nominal charge would keep. The orbital that holds the electron, or part of it, spans 20.8 atoms and lies near the conduction band's edge, so the electron has gone to the band. From this start the defect doesn't localise that carrier, so this isn't counted as a charge state of its own. The carrier is taken as free, which leaves out any weaker binding.

##### Its transition levels

Of these states, that at 0 is lowest for every Fermi level in the gap. This leaves out charges −3 and −2, for which no run reached a usable energy, and which could add a level.

#### The Er interstitial, from void 4

##### Charge +3

VASP printed this energy after each step of the relaxation, in eV, and then these last iterations.

```
   1 F= -.13914285E+04 E0= -.13914285E+04  d E =-.507475E-04  mag=    36.1644
   1 F= -.13922437E+04 E0= -.13922396E+04  d E =-.139224E+04  mag=    36.2268
   2 F= -.13910934E+04 E0= -.13910877E+04  d E =-.139109E+04  mag=    36.2465
   3 F= -.13925771E+04 E0= -.13925733E+04  d E =-.139258E+04  mag=    36.2303
   4 F= -.13926983E+04 E0= -.13926957E+04  d E =-.139270E+04  mag=    36.1266
   5 F= -.13931157E+04 E0= -.13931157E+04  d E =-.139312E+04  mag=    35.9998
   6 F= -.13933546E+04 E0= -.13933546E+04  d E =-.139335E+04  mag=    36.0000
   7 F= -.13935043E+04 E0= -.13935039E+04  d E =-.139350E+04  mag=    35.9915
   8 F= -.13935759E+04 E0= -.13935758E+04  d E =-.139358E+04  mag=    35.9998
   9 F= -.13936210E+04 E0= -.13936210E+04  d E =-.139362E+04  mag=    36.0000
  10 F= -.13936531E+04 E0= -.13936531E+04  d E =-.139365E+04  mag=    36.0000
  11 F= -.13936803E+04 E0= -.13936803E+04  d E =-.139368E+04  mag=    36.0000
  12 F= -.13937118E+04 E0= -.13937118E+04  d E =-.139371E+04  mag=    36.0000
   1 F= -.13937136E+04 E0= -.13937136E+04  d E =-.404174E-11  mag=    36.0000
   1 F= -.13937135E+04 E0= -.13937135E+04  d E =-.525805E-12  mag=    35.9998
   1 F= -.13937114E+04 E0= -.13937114E+04  d E =-.139371E+04  mag=    36.0000
   2 F= -.13937396E+04 E0= -.13937396E+04  d E =-.139374E+04  mag=    36.0000
   3 F= -.13937532E+04 E0= -.13937532E+04  d E =-.139375E+04  mag=    36.0000
   4 F= -.13937776E+04 E0= -.13937776E+04  d E =-.139378E+04  mag=    36.0000
   5 F= -.13938008E+04 E0= -.13938008E+04  d E =-.139380E+04  mag=    36.0000
   6 F= -.13938107E+04 E0= -.13938107E+04  d E =-.139381E+04  mag=    36.0000
   7 F= -.13938194E+04 E0= -.13938194E+04  d E =-.139382E+04  mag=    36.0000
   8 F= -.13938265E+04 E0= -.13938265E+04  d E =-.139383E+04  mag=    36.0000
   9 F= -.13938319E+04 E0= -.13938319E+04  d E =-.139383E+04  mag=    36.0000
  10 F= -.13938386E+04 E0= -.13938386E+04  d E =-.139384E+04  mag=    36.0000
  11 F= -.13938443E+04 E0= -.13938443E+04  d E =-.139384E+04  mag=    36.0000
  12 F= -.13938507E+04 E0= -.13938507E+04  d E =-.139385E+04  mag=    36.0000
  13 F= -.13938575E+04 E0= -.13938575E+04  d E =-.139386E+04  mag=    36.0000
  14 F= -.13938622E+04 E0= -.13938622E+04  d E =-.139386E+04  mag=    36.0000
  15 F= -.13938673E+04 E0= -.13938673E+04  d E =-.139387E+04  mag=    36.0000
  16 F= -.13938717E+04 E0= -.13938717E+04  d E =-.139387E+04  mag=    36.0000
  17 F= -.13938775E+04 E0= -.13938775E+04  d E =-.139388E+04  mag=    36.0000
  18 F= -.13938811E+04 E0= -.13938811E+04  d E =-.139388E+04  mag=    36.0000
  19 F= -.13938794E+04 E0= -.13938794E+04  d E =-.139388E+04  mag=    36.0000
  20 F= -.13938877E+04 E0= -.13938877E+04  d E =-.139389E+04  mag=    36.0000
  21 F= -.13938894E+04 E0= -.13938894E+04  d E =-.139389E+04  mag=    36.0000
  22 F= -.13938971E+04 E0= -.13938971E+04  d E =-.139390E+04  mag=    36.0000
  23 F= -.13938998E+04 E0= -.13938998E+04  d E =-.139390E+04  mag=    36.0000
  24 F= -.13939007E+04 E0= -.13939007E+04  d E =-.139390E+04  mag=    36.0000
  25 F= -.13939043E+04 E0= -.13939043E+04  d E =-.139390E+04  mag=    36.0000
  26 F= -.13939072E+04 E0= -.13939072E+04  d E =-.139391E+04  mag=    36.0000
  27 F= -.13939094E+04 E0= -.13939094E+04  d E =-.139391E+04  mag=    36.0000
  28 F= -.13939122E+04 E0= -.13939122E+04  d E =-.139391E+04  mag=    36.0000
  29 F= -.13939153E+04 E0= -.13939153E+04  d E =-.139392E+04  mag=    36.0000
  30 F= -.13939159E+04 E0= -.13939159E+04  d E =-.139392E+04  mag=    36.0000
  31 F= -.13939191E+04 E0= -.13939191E+04  d E =-.139392E+04  mag=    36.0000
  32 F= -.13939201E+04 E0= -.13939201E+04  d E =-.139392E+04  mag=    36.0000
  33 F= -.13939238E+04 E0= -.13939238E+04  d E =-.139392E+04  mag=    36.0000
  34 F= -.13939257E+04 E0= -.13939257E+04  d E =-.139393E+04  mag=    36.0000
  35 F= -.13939273E+04 E0= -.13939273E+04  d E =-.139393E+04  mag=    36.0000
  36 F= -.13939301E+04 E0= -.13939301E+04  d E =-.139393E+04  mag=    36.0000
  37 F= -.13939293E+04 E0= -.13939293E+04  d E =-.139393E+04  mag=    36.0000
  38 F= -.13939350E+04 E0= -.13939350E+04  d E =-.139394E+04  mag=    36.0000
  39 F= -.13939319E+04 E0= -.13939319E+04  d E =-.139393E+04  mag=    36.0000
  40 F= -.13939372E+04 E0= -.13939372E+04  d E =-.139394E+04  mag=    36.0000
   1 F= -.13939383E+04 E0= -.13939383E+04  d E =-.639072E-19  mag=    36.0000
   1 F= -.13939286E+04 E0= -.13939286E+04  d E =-.278039E-12  mag=    36.0000
   1 F= -.13939377E+04 E0= -.13939377E+04  d E =-.766463E-21  mag=    36.0006
   1 F= -.13939365E+04 E0= -.13939365E+04  d E =-.885850E-14  mag=    36.0008

       N       E                     dE             d eps       ncg     rms          rms(c)
...
DAV:  11    -0.139394486750E+04    0.97934E-02   -0.19233E-02  2768   0.490E-01    0.259E-01
DAV:  12    -0.139394338566E+04    0.14818E-02   -0.12960E-02  2728   0.255E-01    0.213E-01
DAV:  13    -0.139394213288E+04    0.12528E-02   -0.37447E-04  1016   0.122E-01    0.169E-01
DAV:  14    -0.139393697386E+04    0.51590E-02   -0.11790E-02  2656   0.391E-01    0.171E-01
DAV:  15    -0.139393660953E+04    0.36433E-03   -0.66868E-03  2400   0.190E-01    0.142E-01
DAV:  16    -0.139393646989E+04    0.13964E-03   -0.61250E-04  1184   0.109E-01
   1 F= -.13939365E+04 E0= -.13939365E+04  d E =-.885850E-14  mag=    36.0008

  free  energy   TOTEN  =     -1393.93646989 eV
  energy  without entropy=    -1393.93646989  energy(sigma->0) =    -1393.93646989
```

At this charge every ion could keep its nominal one. It started from PET-OMat's structure, slightly shaken. In 59 steps F fell by 2.51 eV, E0 ended at −1393.9365 eV, and the largest force ended at 0.090 eV/Å. The cell's moment is 36.00 μB, against 36.00 without the defect. The last 45 of those steps, a run of their own, and the second sampling of k took 330 min of wall time on 16 CPU cores.

Its atoms are O 1 to 72, Cl 73 to 90, Rb 91 to 108 and Er 109 to 121. These are the relaxed atoms nearest to the defect, and any others that moved far, with the moments that VASP found in their spheres.

| Atom | From the defect (Å) | Offset x, y, z (Å) | Moved (Å) | Moment (μB) |
|---|---|---|---|---|
| Er121 (the defect's) | 0.00 | 0.00 0.00 0.00 |  | 0.00 |
| O6 | 2.07 | −0.17 0.18 2.05 | 1.26 | 0.00 |
| Cl83 | 2.50 | 1.67 1.86 −0.04 | 1.04 | 0.00 |
| Cl75 | 2.59 | −1.54 −2.05 0.37 | 0.65 | 0.00 |
| Cl85 | 2.59 | −1.60 1.06 −1.74 | 1.13 | 0.00 |
| Cl76 | 2.62 | 1.39 −1.41 −1.72 | 1.09 | 0.00 |
| Rb98 | 3.27 | −2.15 2.12 1.25 | 0.94 | 0.00 |
| Rb94 | 3.39 | 1.90 −2.52 1.23 | 0.70 | 0.00 |
| Er111 | 3.79 | −1.28 −1.44 3.26 | 0.21 | 0.00 |
| Rb93 | 3.95 | 1.31 1.62 −3.35 | 1.25 | 0.00 |
| Er114 | 3.99 | 1.16 0.88 3.72 | 0.14 | 0.00 |
| Rb108 | 4.02 | −1.58 −2.12 −3.03 | 0.34 | 0.01 |
| O1 | 4.30 | 2.70 −0.79 3.26 | 0.16 | 0.00 |
| O18 | 4.41 | 0.17 −2.94 3.28 | 0.19 | 0.00 |
| O42 | 4.90 | −0.99 3.46 3.32 | 0.34 | 0.00 |
| Cl77 | 5.09 | −4.92 1.03 0.80 | 0.46 | 0.00 |
| Rb92 | 5.15 | −0.68 −5.08 0.51 | 0.46 | 0.00 |
| O50 | 5.19 | −2.90 0.09 4.30 | 0.37 | 0.00 |
| Cl82 | 5.24 | 0.47 4.57 −2.51 | 0.42 | 0.01 |
| O24 | 5.31 | −0.47 −0.02 −5.29 | 0.40 | −0.78 |
| Er113 | 5.49 | −1.85 2.03 4.75 | 0.40 | 0.00 |
| Rb105 | 5.61 | −4.94 1.04 −2.45 | 0.33 | 0.00 |
| Rb96 | 5.68 | 4.68 −1.77 −2.68 | 0.31 | 0.00 |
| Cl79 | 5.85 | −0.72 −5.14 −2.71 | 0.38 | 0.00 |

VASP's levels round the last filled one were these, in eV.

```
 spin component 1
 k-point     1 :       0.2300    0.3530    0.4580
  band No.  band energies     occupation
    412      -1.1481      1.00000
    413      -1.0805      1.00000
    414      -0.9829      1.00000
    415      -0.9492      1.00000
    416      -0.8427      1.00000
    417      -0.7202      1.00000
    418      -0.4565      0.00000
    419      -0.3965      0.00000
    420       0.1459      0.00000
    421       0.2356      0.00000
    422       0.3054      0.00000
    423       0.3834      0.00000
 spin component 2
 k-point     1 :       0.2300    0.3530    0.4580
  band No.  band energies     occupation
    376      -1.1474      1.00000
    377      -1.0801      1.00000
    378      -0.9822      1.00000
    379      -0.9486      1.00000
    380      -0.8419      1.00000
    381      -0.7188      1.00000
    382      -0.4857      0.00000
    383      -0.4415      0.00000
    384      -0.2916      0.00000
    385      -0.2359      0.00000
    386      -0.2118      0.00000
    387      -0.1913      0.00000
```

The mean potential at the atoms differs from the perfect cell's so that −0.100 eV is added to each, and the perfect cell's highest filled level, −0.709 eV, is taken away. The shares are from VASP's projections on the atoms.

| Spin | Band | Level (eV) | Filling | Atoms spanned | Largest shares |
|---|---|---|---|---|---|
| up | 417 | −0.11 | 1.00 | 9.4 | O66 22%, O63 18%, O30 8% |
| up | 418 | 0.15 | 0.00 | 2.1 | O17 52%, O24 45% |
| down | 381 | −0.11 | 1.00 | 9.5 | O66 22%, O63 18%, O30 8% |
| down | 382 | 0.12 | 0.00 | 4 | O4 36%, O9 33%, O16 8% |

VASP's potentials at the atoms were these, in eV.

```
       1 -79.7724       2 -79.7679       3 -76.8841       4 -83.6648       5 -83.3217
       6 -78.1241       7 -82.9162       8 -82.8891       9 -83.6626      10 -82.9536
      11 -82.8751      12 -83.3335      13 -79.8253      14 -80.0406      15 -77.1273
      16 -83.4312      17 -83.7396      18 -76.9165      19 -82.9086      20 -83.2232
      21 -83.4375      22 -82.9165      23 -83.2204      24 -83.7228      25 -79.4775
      26 -79.4437      27 -77.0741      28 -83.2986      29 -83.3870      30 -76.8728
      31 -82.7964      32 -82.8946      33 -83.2945      34 -82.8854      35 -82.8828
      36 -83.4038      37 -79.5223      38 -79.5679      39 -76.7734      40 -82.8186
      41 -82.9572      42 -76.9897      43 -82.8185      44 -83.1454      45 -82.8372
      46 -82.8354      47 -83.1375      48 -82.9471      49 -79.7328      50 -79.8761
      51 -76.8734      52 -83.2796      53 -82.7672      54 -76.8921      55 -82.9626
      56 -82.7955      57 -83.2707      58 -82.7817      59 -82.7842      60 -82.7941
      61 -79.5381      62 -79.5301      63 -76.7528      64 -83.4213      65 -83.1117
      66 -76.6621      67 -82.9082      68 -83.1490      69 -83.4474      70 -82.9163
      71 -83.1341      72 -83.1215      73 -97.2794      74 -97.7064      75 -99.0195
      76 -98.9558      77 -98.1235      78 -97.5409      79 -97.4537      80 -97.5023
      81 -98.1483      82 -97.3795      83 -98.7093      84 -98.0199      85 -99.1583
      86 -97.4802      87 -97.7430      88 -97.4294      89 -97.8066      90 -97.5491
      91 -16.2958      92 -16.0214      93 -17.2318      94 -17.0170      95 -16.5870
      96 -17.2832      97 -16.2949      98 -16.9860      99 -16.6901     100 -16.4693
     101 -16.5774     102 -16.6715     103 -16.1343     104 -16.1132     105 -17.3592
     106 -16.2594     107 -16.4064     108 -17.1840     109 -40.3052     110 -40.3191
     111 -40.4527     112 -40.4621     113 -41.1183     114 -40.7131     115 -40.2714
     116 -40.2198     117 -40.1884     118 -40.3006     119 -40.1312     120 -40.1028
     121 -42.4353
```

The point-charge model gives +1.946 eV for the images. Beyond 4.92 Å the 103 far atoms' potentials differ from the model's by +0.038 V, with a scatter of 0.245 V. So E_corr = 1.946 − (+3)(0.038) = +1.832 eV.

E_defect − E_perfect = −1393.9365 − (−1355.9388) = −37.998 eV.

With the second sampling of k the same atoms gave this.

```
   1 F= -.13939531E+04 E0= -.13939531E+04  d E =-.918542E-14  mag=    35.9999
```

There the difference is −1393.9531 − (−1355.9691) = −37.984 eV. The error bar is √(0.014² + 0.894² + 0.005²), which is rounded to 0.90 eV.

Against the pure elements, with E_F = 0, E_f = −37.998 + (1.832) − (−33.664) + (+3)(−0.704) = −4.61 ± 0.90 eV. It becomes −4.61 − (−10.19) = 5.58 eV when Rb-rich and −4.61 − (−10.19) = 5.58 eV when Rb-poor.

#### The Er-on-Rb antisite, on site Rb2

##### Charge +2

VASP printed this energy after each step of the relaxation, in eV, and then these last iterations.

```
   1 F= -.13747364E+04 E0= -.13747364E+04  d E =-.816123E-14  mag=    35.9995
   1 F= -.13776491E+04 E0= -.13776491E+04  d E =-.137765E+04  mag=    36.0001
   2 F= -.13790447E+04 E0= -.13790447E+04  d E =-.137904E+04  mag=    35.9999
   3 F= -.13796822E+04 E0= -.13796822E+04  d E =-.137968E+04  mag=    36.0000
   4 F= -.13799639E+04 E0= -.13799639E+04  d E =-.137996E+04  mag=    35.9999
   5 F= -.13801594E+04 E0= -.13801594E+04  d E =-.138016E+04  mag=    36.0002
   6 F= -.13802218E+04 E0= -.13802218E+04  d E =-.138022E+04  mag=    35.9999
   7 F= -.13804173E+04 E0= -.13804173E+04  d E =-.138042E+04  mag=    35.9999
   8 F= -.13804481E+04 E0= -.13804481E+04  d E =-.138045E+04  mag=    35.9999
   9 F= -.13804762E+04 E0= -.13804762E+04  d E =-.138048E+04  mag=    36.0001
  10 F= -.13802024E+04 E0= -.13802024E+04  d E =-.138020E+04  mag=    36.0000
  11 F= -.13806156E+04 E0= -.13806156E+04  d E =-.138062E+04  mag=    36.0000
  12 F= -.13805277E+04 E0= -.13805277E+04  d E =-.138053E+04  mag=    36.0000
  13 F= -.13806972E+04 E0= -.13806972E+04  d E =-.138070E+04  mag=    36.0002
  14 F= -.13806213E+04 E0= -.13806213E+04  d E =-.138062E+04  mag=    35.9999
  15 F= -.13807270E+04 E0= -.13807270E+04  d E =-.138073E+04  mag=    35.9998
  16 F= -.13807156E+04 E0= -.13807156E+04  d E =-.138072E+04  mag=    36.0000
  17 F= -.13807456E+04 E0= -.13807456E+04  d E =-.138075E+04  mag=    36.0000
  18 F= -.13807398E+04 E0= -.13807398E+04  d E =-.138074E+04  mag=    36.0000
  19 F= -.13807604E+04 E0= -.13807604E+04  d E =-.138076E+04  mag=    36.0000
  20 F= -.13807495E+04 E0= -.13807495E+04  d E =-.138075E+04  mag=    36.0002
  21 F= -.13807752E+04 E0= -.13807752E+04  d E =-.138078E+04  mag=    35.9999
  22 F= -.13807689E+04 E0= -.13807689E+04  d E =-.138077E+04  mag=    36.0000
  23 F= -.13807896E+04 E0= -.13807896E+04  d E =-.138079E+04  mag=    36.0001
  24 F= -.13807899E+04 E0= -.13807899E+04  d E =-.138079E+04  mag=    36.0000
  25 F= -.13808038E+04 E0= -.13808038E+04  d E =-.138080E+04  mag=    36.0000
  26 F= -.13808044E+04 E0= -.13808044E+04  d E =-.138080E+04  mag=    36.0000
  27 F= -.13808174E+04 E0= -.13808174E+04  d E =-.138082E+04  mag=    36.0000
  28 F= -.13808140E+04 E0= -.13808140E+04  d E =-.138081E+04  mag=    36.0000
  29 F= -.13808259E+04 E0= -.13808259E+04  d E =-.138083E+04  mag=    36.0000
  30 F= -.13808190E+04 E0= -.13808190E+04  d E =-.138082E+04  mag=    36.0000
  31 F= -.13808341E+04 E0= -.13808341E+04  d E =-.138083E+04  mag=    36.0000
  32 F= -.13808289E+04 E0= -.13808289E+04  d E =-.138083E+04  mag=    36.0000
  33 F= -.13808399E+04 E0= -.13808399E+04  d E =-.138084E+04  mag=    36.0000
  34 F= -.13808322E+04 E0= -.13808322E+04  d E =-.138083E+04  mag=    36.0000
  35 F= -.13808446E+04 E0= -.13808446E+04  d E =-.138084E+04  mag=    36.0000
  36 F= -.13808396E+04 E0= -.13808396E+04  d E =-.138084E+04  mag=    36.0000
  37 F= -.13808455E+04 E0= -.13808455E+04  d E =-.138085E+04  mag=    36.0000
  38 F= -.13808349E+04 E0= -.13808349E+04  d E =-.138083E+04  mag=    36.0000
  39 F= -.13808501E+04 E0= -.13808501E+04  d E =-.138085E+04  mag=    36.0000
  40 F= -.13808514E+04 E0= -.13808514E+04  d E =-.138085E+04  mag=    36.0000
  41 F= -.13808553E+04 E0= -.13808553E+04  d E =-.138086E+04  mag=    36.0000
  42 F= -.13808537E+04 E0= -.13808537E+04  d E =-.138085E+04  mag=    36.0000
  43 F= -.13808582E+04 E0= -.13808582E+04  d E =-.138086E+04  mag=    36.0000
  44 F= -.13808578E+04 E0= -.13808578E+04  d E =-.138086E+04  mag=    36.0000
  45 F= -.13808615E+04 E0= -.13808615E+04  d E =-.138086E+04  mag=    36.0000
  46 F= -.13808616E+04 E0= -.13808616E+04  d E =-.138086E+04  mag=    36.0000
  47 F= -.13808631E+04 E0= -.13808631E+04  d E =-.138086E+04  mag=    36.0000
  48 F= -.13808646E+04 E0= -.13808646E+04  d E =-.138086E+04  mag=    36.0000
  49 F= -.13808662E+04 E0= -.13808662E+04  d E =-.138087E+04  mag=    36.0000
  50 F= -.13808669E+04 E0= -.13808669E+04  d E =-.138087E+04  mag=    36.0000
  51 F= -.13808675E+04 E0= -.13808675E+04  d E =-.138087E+04  mag=    36.0000
  52 F= -.13808697E+04 E0= -.13808697E+04  d E =-.138087E+04  mag=    36.0000
   1 F= -.13808702E+04 E0= -.13808702E+04  d E =-.339480E-33  mag=    36.0000
   1 F= -.13808632E+04 E0= -.13808632E+04  d E =-.298193E-12  mag=    36.0040
   1 F= -.13808606E+04 E0= -.13808606E+04  d E =-.304550E-39  mag=    36.0004

       N       E                     dE             d eps       ncg     rms          rms(c)
...
DAV:  15    -0.138086310716E+04    0.18666E-02   -0.18458E-03  1656   0.197E-01    0.106E-01
DAV:  16    -0.138086153753E+04    0.15696E-02   -0.27488E-03  1696   0.233E-01    0.839E-02
DAV:  17    -0.138086126755E+04    0.26998E-03   -0.26461E-03  1640   0.169E-01    0.711E-02
DAV:  18    -0.138086101644E+04    0.25111E-03   -0.59517E-04  1008   0.126E-01    0.580E-02
DAV:  19    -0.138086069830E+04    0.31814E-03   -0.85404E-04  1144   0.147E-01    0.476E-02
DAV:  20    -0.138086060060E+04    0.97698E-04   -0.10364E-03  1112   0.131E-01
   1 F= -.13808606E+04 E0= -.13808606E+04  d E =-.304550E-39  mag=    36.0004

  free  energy   TOTEN  =     -1380.86060060 eV
  energy  without entropy=    -1380.86060060  energy(sigma->0) =    -1380.86060060
```

At this charge every ion could keep its nominal one. It started from the perfect crystal's positions, slightly shaken. In 56 steps F fell by 6.12 eV, E0 ended at −1380.8606 eV, and the largest force ended at 0.115 eV/Å. The cell's moment is 36.00 μB, against 36.00 without the defect. The relaxation and the second sampling of k took 352 min of wall time on 16 CPU cores.

Its atoms are O 1 to 72, Cl 73 to 90, Rb 91 to 107 and Er 108 to 120. These are the relaxed atoms nearest to the defect, and any others that moved far, with the moments that VASP found in their spheres.

| Atom | From the defect (Å) | Offset x, y, z (Å) | Moved (Å) | Moment (μB) |
|---|---|---|---|---|
| Er108 (the defect's) | 0.00 | 0.00 0.00 0.00 | 0.85 | 0.00 |
| O54 | 2.10 | 0.45 −1.33 1.56 | 0.38 | 0.00 |
| O18 | 2.15 | 0.54 1.35 1.57 | 0.57 | 0.00 |
| Cl79 | 2.74 | −0.08 −0.28 −2.73 | 1.51 | 0.00 |
| Cl89 | 2.76 | −2.69 −0.59 −0.24 | 0.47 | 0.00 |
| Cl77 | 2.77 | 2.69 −0.53 −0.42 | 0.56 | 0.00 |
| Cl75 | 2.88 | −0.93 2.61 −0.80 | 0.55 | 0.00 |
| O61 | 3.23 | −2.20 0.81 2.22 | 0.34 | 0.00 |
| Er109 | 3.31 | −0.32 −0.22 3.29 | 0.50 | 0.00 |
| Cl87 | 3.52 | 0.14 −3.45 −0.73 | 0.18 | 0.00 |
| Er110 | 3.69 | 2.60 −1.17 2.34 | 0.30 | 0.00 |
| Er111 | 3.70 | −0.88 3.01 1.97 | 0.35 | 0.00 |
| Rb93 | 3.72 | 2.34 2.77 −0.81 | 0.37 | 0.00 |
| Er119 | 4.05 | 0.15 −3.51 2.01 | 0.37 | 0.00 |
| O25 | 4.06 | −2.08 −2.86 1.98 | 0.33 | 0.00 |
| O26 | 4.31 | −1.65 −2.23 3.29 | 0.35 | 0.00 |
| Er118 | 4.58 | −3.68 −1.22 2.44 | 0.35 | 0.00 |
| O13 | 4.64 | 4.05 0.80 2.13 | 0.35 | 0.00 |
| Rb104 | 4.87 | 2.95 −0.55 −3.85 | 0.51 | 0.00 |
| Rb98 | 4.90 | −3.25 −0.56 −3.62 | 0.55 | 0.00 |
| O15 | 4.91 | 0.71 3.54 3.32 | 0.44 | 0.00 |
| Rb107 | 5.05 | −0.81 2.81 −4.12 | 0.40 | 0.00 |
| O1 | 5.18 | 3.22 3.65 1.76 | 0.33 | 0.00 |
| O49 | 5.18 | −3.17 3.67 1.82 | 0.33 | 0.00 |

VASP's levels round the last filled one were these, in eV.

```
 spin component 1
 k-point     1 :       0.2300    0.3530    0.4580
  band No.  band energies     occupation
    409      -1.3825      1.00000
    410      -1.2972      1.00000
    411      -1.1943      1.00000
    412      -1.1263      1.00000
    413      -1.0265      1.00000
    414      -0.9297      1.00000
    415      -0.2932      0.00000
    416      -0.2442      0.00000
    417       0.0798      0.00000
    418       0.0869      0.00000
    419       0.1817      0.00000
    420       0.1883      0.00000
 spin component 2
 k-point     1 :       0.2300    0.3530    0.4580
  band No.  band energies     occupation
    373      -1.3824      1.00000
    374      -1.2971      1.00000
    375      -1.1937      1.00000
    376      -1.1250      1.00000
    377      -1.0258      1.00000
    378      -0.9284      1.00000
    379      -0.3430      0.00000
    380      -0.2338      0.00000
    381      -0.2167      0.00000
    382      -0.1773      0.00000
    383      -0.1540      0.00000
    384      -0.1328      0.00000
```

The mean potential at the atoms differs from the perfect cell's so that −0.036 eV is added to each, and the perfect cell's highest filled level, −0.709 eV, is taken away. The shares are from VASP's projections on the atoms.

| Spin | Band | Level (eV) | Filling | Atoms spanned | Largest shares |
|---|---|---|---|---|---|
| up | 414 | −0.26 | 1.00 | 8.8 | O42 22%, O39 20%, O51 7% |
| up | 415 | 0.38 | 0.00 | 2.1 | O65 51%, O72 47% |
| down | 378 | −0.26 | 1.00 | 8.8 | O42 22%, O39 20%, O51 7% |
| down | 379 | 0.33 | 0.00 | 7.9 | O52 22%, O57 20%, O44 10% |

VASP's potentials at the atoms were these, in eV.

```
       1 -79.6969       2 -79.6826       3 -77.5068       4 -83.1578       5 -83.2328
       6 -77.0870       7 -83.0345       8 -83.1061       9 -83.1648      10 -83.0947
      11 -83.0929      12 -83.2521      13 -79.7659      14 -79.7694      15 -77.0502
      16 -82.9065      17 -83.1686      18 -77.5302      19 -83.1189      20 -83.4003
      21 -82.9303      22 -83.1316      23 -83.3929      24 -83.1684      25 -79.8004
      26 -79.8150      27 -77.0294      28 -83.1319      29 -83.0033      30 -77.1271
      31 -83.1354      32 -83.0129      33 -83.1369      34 -83.0219      35 -82.9989
      36 -83.0241      37 -79.6505      38 -79.7076      39 -76.8296      40 -83.2633
      41 -83.1609      42 -76.8007      43 -83.0758      44 -83.3553      45 -83.2940
      46 -83.0942      47 -83.3491      48 -83.1668      49 -79.8785      50 -79.8325
      51 -77.0771      52 -83.4235      53 -83.0388      54 -78.0757      55 -83.1111
      56 -83.0819      57 -83.4237      58 -83.1295      59 -83.0692      60 -83.0649
      61 -79.9454      62 -79.9970      63 -77.1666      64 -83.0477      65 -83.5610
      66 -76.8858      67 -83.1375      68 -83.4053      69 -83.0596      70 -83.1511
      71 -83.3934      72 -83.5702      73 -97.2769      74 -97.7584      75 -98.5249
      76 -97.3757      77 -98.8800      78 -98.1152      79 -98.0573      80 -97.7029
      81 -97.9266      82 -97.3535      83 -98.0401      84 -97.8038      85 -97.3274
      86 -97.7651      87 -98.0323      88 -97.4079      89 -98.6184      90 -97.7033
      91 -16.5637      92 -16.7036      93 -16.7647      94 -16.7746      95 -16.5934
      96 -16.3623      97 -16.4476      98 -17.0151      99 -16.4817     100 -16.5968
     101 -16.8280     102 -16.5082     103 -16.4600     104 -16.9274     105 -16.8355
     106 -16.7409     107 -16.8293     108 -41.9251     109 -41.1131     110 -40.9957
     111 -40.4930     112 -40.5472     113 -40.4349     114 -40.5601     115 -40.3083
     116 -40.2639     117 -40.5393     118 -40.4285     119 -40.4377     120 -40.5091
```

The point-charge model gives +0.865 eV for the images. Beyond 4.92 Å the 94 far atoms' potentials differ from the model's by +0.024 V, with a scatter of 0.139 V. So E_corr = 0.865 − (+2)(0.024) = +0.817 eV.

E_defect − E_perfect = −1380.8606 − (−1355.9388) = −24.922 eV.

With the second sampling of k the same atoms gave this.

```
   1 F= -.13808806E+04 E0= -.13808806E+04  d E =-.852551E-13  mag=    35.9996
```

There the difference is −1380.8806 − (−1355.9691) = −24.912 eV. The error bar is √(0.010² + 0.359² + 0.016²), which is rounded to 0.36 eV.

Against the pure elements, with E_F = 0, E_f = −24.922 + (0.817) + (−13.638) − (−33.664) + (+2)(−0.704) = −5.49 ± 0.36 eV. It becomes −5.49 + (−2.87) − (−10.19) = 1.83 eV when Rb-rich and −5.49 + (−3.96) − (−10.19) = 0.75 eV when Rb-poor.

#### The Er-on-Cl antisite, on site Cl2

##### Charge 0

VASP printed this energy after each step of the relaxation, in eV, and then these last iterations.

```
   1 F= -.13883004E+04 E0= -.13883004E+04  d E =-.164997E-04  mag=    30.0003
   1 F= -.13881130E+04 E0= -.13881107E+04  d E =-.454441E-02  mag=    31.3057
   1 F= -.13888939E+04 E0= -.13888929E+04  d E =-.206657E-02  mag=    32.0000
   1 F= -.13884528E+04 E0= -.13884519E+04  d E =-.185029E-02  mag=    31.9899
   1 F= -.13888955E+04 E0= -.13888954E+04  d E =-.263065E-03  mag=    32.0000
   1 F= -.13888935E+04 E0= -.13888925E+04  d E =-.189326E-02  mag=    32.0002
   1 F= -.13877875E+04 E0= -.13877807E+04  d E =-.138779E+04  mag=    31.8394
   2 F= -.13890718E+04 E0= -.13890718E+04  d E =-.138907E+04  mag=    31.6872
   3 F= -.13891423E+04 E0= -.13891423E+04  d E =-.138914E+04  mag=    31.5825
   4 F= -.13891660E+04 E0= -.13891660E+04  d E =-.138917E+04  mag=    31.9984
   1 F= -.13891406E+04 E0= -.13891402E+04  d E =-.796728E-03  mag=    31.9941
   1 F= -.13892509E+04 E0= -.13892509E+04  d E =-.798453E-08  mag=    32.0000
   1 F= -.13892378E+04 E0= -.13892378E+04  d E =-.553040E-04  mag=    31.9999
   1 F= -.13892876E+04 E0= -.13892876E+04  d E =-.884270E-12  mag=    31.9995
   1 F= -.13892771E+04 E0= -.13892771E+04  d E =-.481556E-12  mag=    31.9992
   1 F= -.13893037E+04 E0= -.13893037E+04  d E =-.196495E-05  mag=    32.0000
   1 F= -.13892827E+04 E0= -.13892827E+04  d E =-.318128E-11  mag=    32.0000
   1 F= -.13893212E+04 E0= -.13893212E+04  d E =-.413858E-07  mag=    32.0000
   1 F= -.13893367E+04 E0= -.13893367E+04  d E =-.189064E-11  mag=    32.0000
   1 F= -.13893435E+04 E0= -.13893435E+04  d E =-.984264E-16  mag=    32.0000
   1 F= -.13893569E+04 E0= -.13893569E+04  d E =-.235075E-14  mag=    31.9993
   1 F= -.13893638E+04 E0= -.13893638E+04  d E =-.223507E-17  mag=    32.0000
   1 F= -.13893774E+04 E0= -.13893774E+04  d E =-.812258E-15  mag=    32.0000
   1 F= -.13893779E+04 E0= -.13893779E+04  d E =-.430755E-11  mag=    32.0000
   1 F= -.13893969E+04 E0= -.13893969E+04  d E =-.749767E-15  mag=    31.9997
   1 F= -.13893978E+04 E0= -.13893978E+04  d E =-.479390E-24  mag=    32.0000
   1 F= -.13894131E+04 E0= -.13894131E+04  d E =-.387461E-14  mag=    32.0000
   1 F= -.13894025E+04 E0= -.13894025E+04  d E =-.223848E-23  mag=    32.0013
   1 F= -.13894282E+04 E0= -.13894282E+04  d E =-.535736E-12  mag=    32.0000
   1 F= -.13894078E+04 E0= -.13894078E+04  d E =-.365714E-21  mag=    32.0009
   1 F= -.13894380E+04 E0= -.13894380E+04  d E =-.115744E-14  mag=    32.0000
   1 F= -.13894468E+04 E0= -.13894468E+04  d E =-.162521E-16  mag=    32.0000
   1 F= -.13894508E+04 E0= -.13894508E+04  d E =-.709367E-18  mag=    32.0000
   1 F= -.13894556E+04 E0= -.13894556E+04  d E =-.731426E-26  mag=    32.0000
   1 F= -.13894219E+04 E0= -.13894219E+04  d E =-.433983E-27  mag=    30.0034
   1 F= -.13894460E+04 E0= -.13894460E+04  d E =-.539653E-12  mag=    30.0004
   1 F= -.13894620E+04 E0= -.13894620E+04  d E =-.144374E-13  mag=    30.0063
   1 F= -.13894619E+04 E0= -.13894619E+04  d E =-.235918E-13  mag=    30.0002
   1 F= -.13894795E+04 E0= -.13894795E+04  d E =-.686659E-14  mag=    30.0000
   1 F= -.13894836E+04 E0= -.13894836E+04  d E =-.382242E-14  mag=    30.0000
   1 F= -.13894916E+04 E0= -.13894916E+04  d E =-.409817E-13  mag=    30.0000
   1 F= -.13895009E+04 E0= -.13895009E+04  d E =-.265087E-13  mag=    29.9951
   1 F= -.13895031E+04 E0= -.13895031E+04  d E =-.808985E-13  mag=    29.9999
   1 F= -.13895053E+04 E0= -.13895053E+04  d E =-.183360E-14  mag=    30.0000
   1 F= -.13895072E+04 E0= -.13895072E+04  d E =-.244672E-15  mag=    30.0008
   1 F= -.13895121E+04 E0= -.13895121E+04  d E =-.264024E-16  mag=    30.0002
   1 F= -.13895036E+04 E0= -.13895036E+04  d E =-.224048E-16  mag=    30.0009
   1 F= -.13895072E+04 E0= -.13895072E+04  d E =-.711960E-19  mag=    30.0007
   1 F= -.13895111E+04 E0= -.13895111E+04  d E =-.222817E-15  mag=    30.0000
   1 F= -.13895175E+04 E0= -.13895175E+04  d E =-.130533E-12  mag=    30.0000
   1 F= -.13895185E+04 E0= -.13895185E+04  d E =-.153162E-17  mag=    30.0009
   1 F= -.13895272E+04 E0= -.13895272E+04  d E =-.620540E-11  mag=    29.9988
   1 F= -.13895288E+04 E0= -.13895288E+04  d E =-.114239E-15  mag=    30.0000
   1 F= -.13895324E+04 E0= -.13895324E+04  d E =-.158358E-17  mag=    30.0000
   1 F= -.13895261E+04 E0= -.13895261E+04  d E =-.396413E-13  mag=    30.0018
   1 F= -.13895341E+04 E0= -.13895341E+04  d E =-.125801E-12  mag=    30.0000
   1 F= -.13894822E+04 E0= -.13894822E+04  d E =-.209096E-18  mag=    29.9978
   1 F= -.13895385E+04 E0= -.13895385E+04  d E =-.145763E-17  mag=    30.0040
   1 F= -.13895359E+04 E0= -.13895359E+04  d E =-.821873E-17  mag=    30.0000
   1 F= -.13895384E+04 E0= -.13895384E+04  d E =-.121886E-16  mag=    30.0002
   1 F= -.13895386E+04 E0= -.13895386E+04  d E =-.143406E-16  mag=    29.9980
   1 F= -.13895410E+04 E0= -.13895410E+04  d E =-.262498E-12  mag=    29.9999
   1 F= -.13895441E+04 E0= -.13895441E+04  d E =-.667732E-19  mag=    29.9997
   1 F= -.13895435E+04 E0= -.13895435E+04  d E =-.809404E-16  mag=    29.9996
   1 F= -.13895436E+04 E0= -.13895436E+04  d E =-.402147E-15  mag=    30.0002

       N       E                     dE             d eps       ncg     rms          rms(c)
...
DAV:  13    -0.138955092926E+04    0.28449E-01   -0.28566E-02  2865   0.762E-01    0.341E-01
DAV:  14    -0.138954359853E+04    0.73307E-02   -0.43162E-02  2850   0.584E-01    0.240E-01
DAV:  15    -0.138954482473E+04   -0.12262E-02   -0.19599E-02  2670   0.252E-01    0.211E-01
DAV:  16    -0.138954428264E+04    0.54209E-03   -0.11467E-03  1605   0.177E-01    0.148E-01
DAV:  17    -0.138954368475E+04    0.59788E-03   -0.18912E-03  1665   0.167E-01    0.852E-02
DAV:  18    -0.138954358660E+04    0.98158E-04   -0.11041E-03  1515   0.146E-01
   1 F= -.13895436E+04 E0= -.13895436E+04  d E =-.402147E-15  mag=    30.0002

  free  energy   TOTEN  =     -1389.54358660 eV
  energy  without entropy=    -1389.54358660  energy(sigma->0) =    -1389.54358660
```

It has 2 holes more than the nominal charges would give. It started from PET-OMat's structure, with the bonds round one or two ions bent to hold the extra charge, slightly shaken. In 65 steps F fell by 1.24 eV, E0 ended at −1389.5436 eV, and the largest force ended at 0.111 eV/Å. The cell's moment is 30.00 μB, against 36.00 without the defect. The last 60 of those steps, a run of their own, and the second sampling of k took 227 min of wall time on 60 CPU cores.

Its atoms are O 1 to 72, Cl 73 to 89, Rb 90 to 107 and Er 108 to 120. These are the relaxed atoms nearest to the defect, and any others that moved far, with the moments that VASP found in their spheres.

| Atom | From the defect (Å) | Offset x, y, z (Å) | Moved (Å) | Moment (μB) |
|---|---|---|---|---|
| Er108 (the defect's) | 0.00 | 0.00 0.00 0.00 | 2.98 | −0.08 |
| O20 | 2.21 | −1.77 1.09 −0.74 | 0.20 | 0.39 |
| O22 | 2.26 | 0.81 −0.31 −2.09 | 2.49 | −0.40 |
| O23 | 2.26 | −1.99 0.92 0.58 | 0.42 | 0.45 |
| O11 | 2.27 | −0.36 −2.17 0.57 | 0.91 | 0.45 |
| O34 | 2.28 | 1.14 1.65 1.08 | 0.87 | 0.46 |
| O7 | 2.28 | 1.03 2.02 −0.20 | 0.72 | 0.46 |
| O8 | 2.29 | −1.02 −1.97 −0.58 | 0.19 | 0.44 |
| O19 | 2.29 | 1.75 −0.79 −1.25 | 1.77 | −0.41 |
| O16 | 2.74 | 0.44 −0.56 2.65 | 0.70 | 0.76 |
| O21 | 3.63 | −0.12 −0.06 3.63 | 0.54 | 0.82 |
| O28 | 4.11 | −1.27 2.68 2.85 | 0.27 | 0.85 |
| Rb96 | 4.21 | −0.55 3.15 −2.74 | 0.28 | 0.00 |
| O70 | 4.26 | −4.03 −1.33 −0.40 | 0.07 | 0.83 |
| O41 | 4.32 | 3.19 0.47 2.88 | 0.70 | −0.83 |
| O5 | 4.39 | −2.79 −2.21 2.56 | 0.32 | 0.84 |
| O44 | 4.50 | 4.25 1.33 −0.64 | 0.45 | 0.81 |
| O48 | 5.16 | 3.11 0.46 4.10 | 0.36 | −0.80 |
| O32 | 5.26 | −2.50 4.59 −0.64 | 0.50 | 0.83 |

On the way, 2 of the magnetic ions' moments turned over, so this energy also has that change of spin order in it.

VASP's levels round the last filled one were these, in eV.

```
 spin component 1
 k-point     1 :       0.2300    0.3530    0.4580
  band No.  band energies     occupation
    407      -1.3167      1.00000
    408      -1.2015      1.00000
    409      -1.1578      1.00000
    410      -1.1049      1.00000
    411      -1.0101      1.00000
    412      -0.9244      1.00000
    413      -0.4899      0.00000
    414      -0.3236      0.00000
    415      -0.2633      0.00000
    416      -0.2034      0.00000
    417      -0.1800      0.00000
    418      -0.1427      0.00000
 spin component 2
 k-point     1 :       0.2300    0.3530    0.4580
  band No.  band energies     occupation
    377      -1.3159      1.00000
    378      -1.2005      1.00000
    379      -1.1566      1.00000
    380      -1.1043      1.00000
    381      -1.0091      1.00000
    382      -0.9232      1.00000
    383      -0.6370      0.00000
    384      -0.4777      0.00000
    385      -0.4208      0.00000
    386      -0.3733      0.00000
    387      -0.3555      0.00000
    388      -0.3425      0.00000
```

The mean potential at the atoms differs from the perfect cell's so that −0.114 eV is added to each, and the perfect cell's highest filled level, −0.709 eV, is taken away. The shares are from VASP's projections on the atoms.

| Spin | Band | Level (eV) | Filling | Atoms spanned | Largest shares |
|---|---|---|---|---|---|
| up | 412 | −0.33 | 1.00 | 12.3 | O39 15%, O66 13%, O42 12% |
| up | 413 | 0.11 | 0.00 | 2.2 | O19 48%, O22 48% |
| down | 382 | −0.33 | 1.00 | 12.2 | O39 15%, O66 13%, O42 12% |
| down | 383 | −0.04 | 0.00 | 2.9 | O21 43%, O16 39%, O11 3% |

E_defect − E_perfect = −1389.5436 − (−1355.9388) = −33.605 eV.

With the second sampling of k the same atoms gave this.

```
   1 F= -.13895721E+04 E0= -.13895721E+04  d E =-.366162E-13  mag=    30.0000
```

There the difference is −1389.5721 − (−1355.9691) = −33.603 eV. The error bar is √(0.002² + 0.006²), which is rounded to 0.01 eV.

Against the pure elements, with E_F = 0, E_f = −33.605 − (−33.664) + (−5.951) = −5.89 ± 0.01 eV. It becomes −5.89 − (−10.19) + (−1.25) = 3.05 eV when Rb-rich and −5.89 − (−10.19) + (−0.17) = 4.13 eV when Rb-poor.

##### Charge −1

VASP printed this energy after each step of the relaxation, in eV, and then these last iterations.

```
   1 F= -.13748855E+04 E0= -.13748815E+04  d E =-.803384E-02  mag=    33.1447
   1 F= -.13769062E+04 E0= -.13769036E+04  d E =-.137691E+04  mag=    33.0900
   2 F= -.13779595E+04 E0= -.13779571E+04  d E =-.137796E+04  mag=    33.0841
   3 F= -.13790748E+04 E0= -.13790726E+04  d E =-.137907E+04  mag=    33.0748
   4 F= -.13804233E+04 E0= -.13804212E+04  d E =-.138042E+04  mag=    33.0739
   5 F= -.13818758E+04 E0= -.13818731E+04  d E =-.138188E+04  mag=    33.0729
   6 F= -.13831309E+04 E0= -.13831245E+04  d E =-.138313E+04  mag=    32.7216
   7 F= -.13840688E+04 E0= -.13840611E+04  d E =-.138407E+04  mag=    32.0382
   8 F= -.13849475E+04 E0= -.13849419E+04  d E =-.138495E+04  mag=    31.1226
   9 F= -.13855795E+04 E0= -.13855756E+04  d E =-.138558E+04  mag=    31.0991
  10 F= -.13865091E+04 E0= -.13865053E+04  d E =-.138651E+04  mag=    31.0962
  11 F= -.13874373E+04 E0= -.13874323E+04  d E =-.138744E+04  mag=    31.0440
  12 F= -.13878944E+04 E0= -.13878888E+04  d E =-.138789E+04  mag=    31.0394
  13 F= -.13878836E+04 E0= -.13878786E+04  d E =-.138788E+04  mag=    31.0178
  14 F= -.13884001E+04 E0= -.13883951E+04  d E =-.138840E+04  mag=    31.0231
  15 F= -.13884995E+04 E0= -.13884944E+04  d E =-.138850E+04  mag=    31.0078
  16 F= -.13888040E+04 E0= -.13887991E+04  d E =-.138880E+04  mag=    31.0015
  17 F= -.13887183E+04 E0= -.13887137E+04  d E =-.138872E+04  mag=    31.0010
   1 F= -.13888097E+04 E0= -.13888053E+04  d E =-.885733E-02  mag=    31.0027
   1 F= -.13888093E+04 E0= -.13888048E+04  d E =-.910742E-02  mag=    31.0041
   1 F= -.13878671E+04 E0= -.13878622E+04  d E =-.964108E-02  mag=    31.0012
   1 F= -.13891469E+04 E0= -.13891421E+04  d E =-.975094E-02  mag=    31.0013
   1 F= -.13894830E+04 E0= -.13894799E+04  d E =-.622025E-02  mag=    31.0000
   1 F= -.13894829E+04 E0= -.13894784E+04  d E =-.907570E-02  mag=    31.0000
   1 F= -.13892565E+04 E0= -.13892519E+04  d E =-.138926E+04  mag=    31.0000
   2 F= -.13896142E+04 E0= -.13896095E+04  d E =-.138961E+04  mag=    31.0000
   3 F= -.13896433E+04 E0= -.13896388E+04  d E =-.138964E+04  mag=    31.0000
   4 F= -.13897454E+04 E0= -.13897410E+04  d E =-.138975E+04  mag=    31.0000
   5 F= -.13897398E+04 E0= -.13897354E+04  d E =-.138974E+04  mag=    31.0000
   6 F= -.13897877E+04 E0= -.13897834E+04  d E =-.138979E+04  mag=    31.0000
   7 F= -.13897464E+04 E0= -.13897421E+04  d E =-.138975E+04  mag=    31.0000
   8 F= -.13898186E+04 E0= -.13898142E+04  d E =-.138982E+04  mag=    31.0000
   9 F= -.13898093E+04 E0= -.13898050E+04  d E =-.138981E+04  mag=    31.0000
  10 F= -.13897919E+04 E0= -.13897874E+04  d E =-.138979E+04  mag=    31.0000
  11 F= -.13897387E+04 E0= -.13897344E+04  d E =-.138974E+04  mag=    31.0000
  12 F= -.13898335E+04 E0= -.13898290E+04  d E =-.138983E+04  mag=    31.0000
  13 F= -.13898610E+04 E0= -.13898566E+04  d E =-.138986E+04  mag=    31.0000
  14 F= -.13898658E+04 E0= -.13898615E+04  d E =-.138987E+04  mag=    31.0000
  15 F= -.13898678E+04 E0= -.13898638E+04  d E =-.138987E+04  mag=    31.0000
  16 F= -.13898497E+04 E0= -.13898458E+04  d E =-.138985E+04  mag=    31.0000
  17 F= -.13898919E+04 E0= -.13898879E+04  d E =-.138989E+04  mag=    31.0000
  18 F= -.13898841E+04 E0= -.13898802E+04  d E =-.138988E+04  mag=    31.0000
  19 F= -.13899004E+04 E0= -.13898966E+04  d E =-.138990E+04  mag=    31.0000
  20 F= -.13897427E+04 E0= -.13897394E+04  d E =-.138974E+04  mag=    31.0000
  21 F= -.13899073E+04 E0= -.13899036E+04  d E =-.138991E+04  mag=    31.0000
  22 F= -.13899071E+04 E0= -.13899041E+04  d E =-.138991E+04  mag=    31.0000
  23 F= -.13898865E+04 E0= -.13898834E+04  d E =-.138989E+04  mag=    31.0000
  24 F= -.13899418E+04 E0= -.13899385E+04  d E =-.138994E+04  mag=    31.0000
  25 F= -.13899393E+04 E0= -.13899358E+04  d E =-.138994E+04  mag=    31.0000
  26 F= -.13899441E+04 E0= -.13899406E+04  d E =-.138994E+04  mag=    31.0000
  27 F= -.13899516E+04 E0= -.13899481E+04  d E =-.138995E+04  mag=    31.0000
  28 F= -.13899562E+04 E0= -.13899525E+04  d E =-.138996E+04  mag=    31.0000
  29 F= -.13899608E+04 E0= -.13899573E+04  d E =-.138996E+04  mag=    31.0000
  30 F= -.13899730E+04 E0= -.13899694E+04  d E =-.138997E+04  mag=    31.0000
  31 F= -.13899722E+04 E0= -.13899690E+04  d E =-.138997E+04  mag=    31.0000
  32 F= -.13899902E+04 E0= -.13899870E+04  d E =-.138999E+04  mag=    31.0000
  33 F= -.13899473E+04 E0= -.13899440E+04  d E =-.138995E+04  mag=    31.0000
  34 F= -.13900001E+04 E0= -.13899967E+04  d E =-.139000E+04  mag=    31.0000
  35 F= -.13899780E+04 E0= -.13899748E+04  d E =-.138998E+04  mag=    31.0000
  36 F= -.13900061E+04 E0= -.13900029E+04  d E =-.139001E+04  mag=    31.0000
  37 F= -.13899983E+04 E0= -.13899954E+04  d E =-.139000E+04  mag=    31.0000
  38 F= -.13900062E+04 E0= -.13900031E+04  d E =-.139001E+04  mag=    31.0000
  39 F= -.13884612E+04 E0= -.13884592E+04  d E =-.138846E+04  mag=    31.0000
  40 F= -.13899446E+04 E0= -.13899421E+04  d E =-.138994E+04  mag=    31.0000
  41 F= -.13897787E+04 E0= -.13897771E+04  d E =-.138978E+04  mag=    31.0000
  42 F= -.13899593E+04 E0= -.13899568E+04  d E =-.138996E+04  mag=    31.0000
  43 F= -.13899252E+04 E0= -.13899233E+04  d E =-.138993E+04  mag=    31.0000
   1 F= -.13899678E+04 E0= -.13899666E+04  d E =-.228350E-02  mag=    31.0000
   1 F= -.13900126E+04 E0= -.13900100E+04  d E =-.524782E-02  mag=    31.0000

       N       E                     dE             d eps       ncg     rms          rms(c)
DAV:   1    -0.139001246039E+04   -0.13900E+04   -0.91585E-03  1620   0.248E-01    0.162E-01
DAV:   2    -0.139001256939E+04   -0.10899E-03   -0.68016E-04   960   0.187E-01    0.221E-01
DAV:   3    -0.139001259810E+04   -0.28718E-04   -0.43710E-04   960   0.115E-01
   1 F= -.13900126E+04 E0= -.13900100E+04  d E =-.524782E-02  mag=    31.0000

  free  energy   TOTEN  =     -1390.01259810 eV
  energy  without entropy=    -1390.00735029  energy(sigma->0) =    -1390.00997420
```

It started from the perfect crystal's positions, with the bonds round one or two ions bent to hold the extra charge, slightly shaken. In 69 steps F fell by 15.13 eV, E0 ended at −1390.0100 eV, and the largest force ended at 0.211 eV/Å. The relaxation hadn't ended, with about 0.09 eV still to gain, so the energy is an upper bound. The cell's moment is 31.00 μB, against 36.00 without the defect. The last 46 of those steps, a run of their own, and the second sampling of k took 177 min of wall time on 60 CPU cores.

Its atoms are O 1 to 72, Cl 73 to 89, Rb 90 to 107 and Er 108 to 120. These are the relaxed atoms nearest to the defect, and any others that moved far, with the moments that VASP found in their spheres.

| Atom | From the defect (Å) | Offset x, y, z (Å) | Moved (Å) | Moment (μB) |
|---|---|---|---|---|
| Er108 (the defect's) | 0.00 | 0.00 0.00 0.00 | 3.08 | −0.11 |
| O7 | 2.26 | 1.03 1.92 −0.58 | 0.41 | 0.43 |
| O34 | 2.27 | 0.76 2.00 0.74 | 0.42 | 0.44 |
| O8 | 2.29 | −0.56 −0.99 −1.98 | 1.94 | 0.41 |
| O23 | 2.29 | −2.16 0.65 0.43 | 0.19 | 0.46 |
| O11 | 2.29 | −0.92 −1.85 −1.00 | 1.74 | 0.42 |
| O19 | 2.29 | 1.98 −1.04 0.53 | 0.64 | 0.47 |
| O20 | 2.31 | −1.81 1.23 −0.73 | 0.24 | 0.41 |
| O22 | 2.32 | 1.95 −0.95 −0.80 | 0.53 | 0.43 |
| O16 | 2.37 | −0.28 −0.95 2.16 | 0.64 | 0.58 |
| O21 | 3.41 | −0.60 −0.53 3.31 | 0.57 | 0.69 |
| O41 | 3.76 | 2.51 0.81 2.68 | 0.19 | −0.84 |
| O28 | 3.97 | −1.24 2.53 2.80 | 0.11 | 0.85 |
| Rb96 | 4.27 | −0.87 3.09 −2.82 | 0.32 | 0.01 |
| O4 | 4.55 | −0.33 −3.71 2.62 | 0.39 | 0.81 |
| O32 | 5.22 | 4.74 −2.07 −0.72 | 0.33 | 0.80 |

VASP's levels round the last filled one were these, in eV.

```
 spin component 1
 k-point     1 :       0.2300    0.3530    0.4580
  band No.  band energies     occupation
    408      -1.4173      1.00000
    409      -1.4003      1.00000
    410      -1.3337      1.00000
    411      -1.2864      1.00000
    412      -1.1754      1.00000
    413      -1.0950      1.00000
    414      -0.2089      0.00000
    415      -0.1299      0.00000
    416      -0.0545      0.00000
    417      -0.0000      0.00000
    418       0.0503      0.00000
    419       0.0985      0.00000
 spin component 2
 k-point     1 :       0.2300    0.3530    0.4580
  band No.  band energies     occupation
    377      -1.3335      1.00000
    378      -1.2862      1.00000
    379      -1.1750      1.00000
    380      -1.0943      1.00000
    381      -0.8797      1.00000
    382      -0.3933      0.89203
    383      -0.3583      0.10797
    384      -0.2271      0.00000
    385      -0.1812      0.00000
    386      -0.1462      0.00000
    387      -0.1199      0.00000
    388      -0.0894      0.00000
```

The mean potential at the atoms differs from the perfect cell's so that −0.166 eV is added to each, and the perfect cell's highest filled level, −0.709 eV, is taken away. The shares are from VASP's projections on the atoms.

| Spin | Band | Level (eV) | Filling | Atoms spanned | Largest shares |
|---|---|---|---|---|---|
| up | 413 | −0.55 | 1.00 | 9.2 | O39 22%, O42 18%, O66 8% |
| up | 414 | 0.33 | 0.00 | 2.1 | O65 50%, O72 47% |
| down | 382 | 0.15 | 0.89 | 7.5 | O21 26%, O16 21%, O9 8% |
| down | 383 | 0.18 | 0.11 | 13.6 | O52 12%, O57 12%, O47 11% |

The defect, or an ion beside it, has given up one or more of the electrons that its nominal charge would keep. The orbital that holds the electron, or part of it, spans 7.5 atoms and lies near the conduction band's edge, so the electron has gone to the band. From this start the defect doesn't localise that carrier, so this isn't counted as a charge state of its own. The carrier is taken as free, which leaves out any weaker binding.

#### The Cl interstitial, from void 5

##### Charge +3

VASP printed this energy after each step of the relaxation, in eV, and then these last iterations.

```
   1 F= -.13464060E+04 E0= -.13464011E+04  d E =-.975504E-02  mag=    37.2166
   1 F= -.13503407E+04 E0= -.13503377E+04  d E =-.135034E+04  mag=    37.7354
   2 F= -.13534786E+04 E0= -.13534786E+04  d E =-.135348E+04  mag=    38.0000
   3 F= -.13563828E+04 E0= -.13563828E+04  d E =-.135638E+04  mag=    38.0000
   4 F= -.13576257E+04 E0= -.13576257E+04  d E =-.135763E+04  mag=    38.0000
   5 F= -.13584658E+04 E0= -.13584658E+04  d E =-.135847E+04  mag=    38.0000
   6 F= -.13588328E+04 E0= -.13588328E+04  d E =-.135883E+04  mag=    38.0000
   7 F= -.13590900E+04 E0= -.13590900E+04  d E =-.135909E+04  mag=    38.0000
   8 F= -.13591547E+04 E0= -.13591547E+04  d E =-.135915E+04  mag=    38.0000
   9 F= -.13592080E+04 E0= -.13592080E+04  d E =-.135921E+04  mag=    38.0000
  10 F= -.13592134E+04 E0= -.13592134E+04  d E =-.135921E+04  mag=    38.0000
  11 F= -.13592410E+04 E0= -.13592410E+04  d E =-.135924E+04  mag=    38.0000
  12 F= -.13592365E+04 E0= -.13592365E+04  d E =-.135924E+04  mag=    38.0000
  13 F= -.13592454E+04 E0= -.13592454E+04  d E =-.135925E+04  mag=    38.0000
  14 F= -.13592492E+04 E0= -.13592492E+04  d E =-.135925E+04  mag=    38.0000
  15 F= -.13592482E+04 E0= -.13592482E+04  d E =-.135925E+04  mag=    38.0000
  16 F= -.13592470E+04 E0= -.13592470E+04  d E =-.135925E+04  mag=    38.0000
  17 F= -.13592300E+04 E0= -.13592300E+04  d E =-.135923E+04  mag=    38.0000
  18 F= -.13592410E+04 E0= -.13592410E+04  d E =-.135924E+04  mag=    38.0000
  19 F= -.13591877E+04 E0= -.13591877E+04  d E =-.135919E+04  mag=    38.0000
  20 F= -.13592664E+04 E0= -.13592664E+04  d E =-.135927E+04  mag=    38.0000
  21 F= -.13592627E+04 E0= -.13592627E+04  d E =-.135926E+04  mag=    38.0000
  22 F= -.13592356E+04 E0= -.13592356E+04  d E =-.135924E+04  mag=    38.0000
  23 F= -.13592713E+04 E0= -.13592713E+04  d E =-.135927E+04  mag=    38.0000
  24 F= -.13592193E+04 E0= -.13592193E+04  d E =-.135922E+04  mag=    38.0000
  25 F= -.13592762E+04 E0= -.13592762E+04  d E =-.135928E+04  mag=    38.0000
  26 F= -.13592632E+04 E0= -.13592632E+04  d E =-.135926E+04  mag=    38.0000
  27 F= -.13592668E+04 E0= -.13592668E+04  d E =-.135927E+04  mag=    38.0000
  28 F= -.13592685E+04 E0= -.13592685E+04  d E =-.135927E+04  mag=    38.0000
  29 F= -.13583427E+04 E0= -.13583427E+04  d E =-.135834E+04  mag=    38.0000
   1 F= -.13592715E+04 E0= -.13592715E+04  d E =-.466031E-16  mag=    38.0000

       N       E                     dE             d eps       ncg     rms          rms(c)
DAV:   1    -0.135927140012E+04   -0.13593E+04   -0.95617E-04   936   0.222E-01    0.776E-02
DAV:   2    -0.135927145804E+04   -0.57920E-04   -0.53727E-04   912   0.150E-01    0.602E-02
DAV:   3    -0.135927149913E+04   -0.41093E-04   -0.40959E-04   912   0.142E-01
   1 F= -.13592715E+04 E0= -.13592715E+04  d E =-.466031E-16  mag=    38.0000

  free  energy   TOTEN  =     -1359.27149913 eV
  energy  without entropy=    -1359.27149913  energy(sigma->0) =    -1359.27149913
```

It has 2 electrons more than the nominal charges would give. It started from PET-OMat's structure, with the bonds round one or two ions bent to hold the extra charge, slightly shaken. In 31 steps F fell by 12.87 eV, E0 ended at −1359.2715 eV, and the largest force ended at 0.152 eV/Å. The cell's moment is 38.00 μB, against 36.00 without the defect. The relaxation took 450 min of wall time on 16 CPU cores.

Its atoms are O 1 to 72, Cl 73 to 91, Rb 92 to 109 and Er 110 to 121. These are the relaxed atoms nearest to the defect, and any others that moved far, with the moments that VASP found in their spheres.

| Atom | From the defect (Å) | Offset x, y, z (Å) | Moved (Å) | Moment (μB) |
|---|---|---|---|---|
| Cl91 (the defect's) | 0.00 | 0.00 0.00 0.00 |  | 0.00 |
| Cl85 | 2.25 | −0.33 1.28 −1.82 | 0.32 | 0.00 |
| Cl75 | 2.35 | 0.51 −1.34 1.87 | 0.23 | 0.01 |
| Rb99 | 3.12 | 0.27 2.45 1.91 | 0.37 | 0.00 |
| Rb109 | 3.19 | 0.16 −2.31 −2.19 | 0.84 | 0.01 |
| Rb94 | 3.35 | 2.95 1.07 −1.16 | 0.15 | 0.00 |
| Rb107 | 3.71 | −2.65 −1.62 2.04 | 0.07 | 0.00 |
| Cl88 | 3.82 | −2.94 −2.17 −1.11 | 0.12 | 0.01 |
| Cl77 | 3.86 | −2.81 1.68 2.05 | 0.09 | 0.00 |
| Rb106 | 3.88 | −3.52 1.05 −1.23 | 0.23 | 0.00 |
| Cl76 | 4.02 | 3.19 −2.24 −1.00 | 0.28 | 0.01 |
| Cl83 | 4.40 | 3.41 1.71 2.18 | 0.10 | 0.00 |
| O24 | 4.44 | 1.83 0.07 −4.04 | 0.20 | −0.81 |
| O69 | 4.46 | −1.80 −0.62 −4.03 | 0.24 | 0.83 |
| Cl82 | 4.84 | 2.13 4.23 −1.01 | 0.31 | 0.01 |
| O12 | 5.63 | 2.21 −3.00 −4.22 | 0.65 | 0.81 |
| O5 | 6.54 | 2.20 −2.88 −5.44 | 0.35 | 0.85 |

These pairs are much closer than any of their kind in the perfect crystal: Cl–Cl at 2.25 Å and Cl–Cl at 2.35 Å.

VASP's levels round the last filled one were these, in eV.

```
 spin component 1
 k-point     1 :       0.2300    0.3530    0.4580
  band No.  band energies     occupation
    412      -1.6456      1.00000
    413      -1.6004      1.00000
    414      -1.5886      1.00000
    415      -1.4641      1.00000
    416      -1.2700      1.00000
    417      -1.1336      1.00000
    418       0.0247      0.00000
    419       0.0949      0.00000
    420       0.2356      0.00000
    421       0.2840      0.00000
    422       0.2961      0.00000
    423       0.3239      0.00000
 spin component 2
 k-point     1 :       0.2300    0.3530    0.4580
  band No.  band energies     occupation
    374      -1.5944      1.00000
    375      -1.5684      1.00000
    376      -1.5290      1.00000
    377      -1.4355      1.00000
    378      -1.2534      1.00000
    379      -1.1222      1.00000
    380      -0.1891      0.00000
    381      -0.1441      0.00000
    382      -0.1023      0.00000
    383      -0.0875      0.00000
    384      -0.0553      0.00000
    385      -0.0132      0.00000
```

The mean potential at the atoms differs from the perfect cell's so that −0.018 eV is added to each, and the perfect cell's highest filled level, −0.709 eV, is taken away. The shares are from VASP's projections on the atoms.

| Spin | Band | Level (eV) | Filling | Atoms spanned | Largest shares |
|---|---|---|---|---|---|
| up | 417 | −0.44 | 1.00 | 5.4 | O15 32%, O18 27%, Er113 5% |
| up | 418 | 0.72 | 0.00 | 2.1 | O17 51%, O24 47% |
| down | 379 | −0.43 | 1.00 | 5.6 | O15 31%, O18 27%, O27 5% |
| down | 380 | 0.50 | 0.00 | 8.2 | O4 21%, O9 18%, O12 14% |

VASP's potentials at the atoms were these, in eV.

```
       1 -79.9570       2 -79.8608       3 -77.2572       4 -83.2214       5 -83.0885
       6 -77.2869       7 -82.8960       8 -82.9480       9 -83.2402      10 -82.9478
      11 -82.9403      12 -83.0970      13 -79.8198      14 -79.8915      15 -76.9864
      16 -82.9631      17 -83.2570      18 -77.0517      19 -82.9157      20 -83.2379
      21 -82.9754      22 -82.9127      23 -83.2445      24 -83.2561      25 -79.9852
      26 -79.9460      27 -77.2940      28 -82.9516      29 -82.9268      30 -77.3960
      31 -82.9879      32 -82.8764      33 -82.9727      34 -82.8939      35 -82.8725
      36 -82.9657      37 -79.9189      38 -79.9666      39 -78.1811      40 -82.8082
      41 -82.9691      42 -78.1473      43 -82.9624      44 -83.1689      45 -82.8220
      46 -82.9562      47 -83.1735      48 -82.9849      49 -79.8484      50 -79.8438
      51 -77.3758      52 -83.1902      53 -82.8216      54 -77.3204      55 -82.9489
      56 -82.9549      57 -83.1856      58 -82.9782      59 -82.9529      60 -82.8546
      61 -79.8523      62 -79.9402      63 -78.1707      64 -83.0965      65 -83.0186
      66 -78.1273      67 -83.0891      68 -83.2475      69 -83.1165      70 -83.0880
      71 -83.2512      72 -83.0306      73 -97.2411      74 -97.7959      75 -99.5605
      76 -97.4092      77 -98.1415      78 -97.7710      79 -97.3024      80 -97.9498
      81 -98.1804      82 -97.3333      83 -97.9207      84 -97.9251      85 -99.8021
      86 -98.0033      87 -98.1514      88 -97.2447      89 -98.1008      90 -97.9489
      91-100.8303      92 -16.4429      93 -16.3927      94 -16.7890      95 -16.5514
      96 -16.7646      97 -16.8967      98 -16.5019      99 -16.5517     100 -16.6846
     101 -16.6235     102 -16.7793     103 -16.6355     104 -16.5387     105 -16.3284
     106 -16.9285     107 -16.6166     108 -16.7991     109 -16.9540     110 -40.5410
     111 -40.8471     112 -40.4202     113 -40.4612     114 -40.7994     115 -40.5825
     116 -40.6956     117 -40.5946     118 -40.8124     119 -40.8766     120 -40.6661
     121 -40.6409
```

The point-charge model gives +1.946 eV for the images. Beyond 4.92 Å the 102 far atoms' potentials differ from the model's by +0.212 V, with a scatter of 0.512 V. So E_corr = 1.946 − (+3)(0.212) = +1.310 eV.

E_defect − E_perfect = −1359.2715 − (−1355.9388) = −3.333 eV.

The error bar lacks the part for the sampling of k, which wasn't measured. The error bar is √(0.000² + 1.620² + 0.011²), which is rounded to 1.62 eV.

Against the pure elements, with E_F = 0, E_f = −3.333 + (1.310) − (−5.951) + (+3)(−0.704) = 1.82 ± 1.62 eV. It becomes 1.82 − (−1.25) = 3.07 eV when Rb-rich and 1.82 − (−0.17) = 1.98 eV when Rb-poor.

##### Charge 0

VASP printed this energy after each step of the relaxation, in eV, and then these last iterations.

```
   1 F= -.13491067E+04 E0= -.13491030E+04  d E =-.736977E-02  mag=    35.0000
   1 F= -.13530203E+04 E0= -.13530163E+04  d E =-.135302E+04  mag=    35.0000
   2 F= -.13569043E+04 E0= -.13568994E+04  d E =-.135690E+04  mag=    35.0000
   3 F= -.13592510E+04 E0= -.13592472E+04  d E =-.135925E+04  mag=    35.0000
   4 F= -.13601847E+04 E0= -.13601832E+04  d E =-.136018E+04  mag=    35.0000
   5 F= -.13605978E+04 E0= -.13605972E+04  d E =-.136060E+04  mag=    34.9981
   6 F= -.13607749E+04 E0= -.13607743E+04  d E =-.136077E+04  mag=    34.9897
   7 F= -.13608441E+04 E0= -.13608438E+04  d E =-.136084E+04  mag=    34.9905
   8 F= -.13609085E+04 E0= -.13609079E+04  d E =-.136091E+04  mag=    34.9799
   9 F= -.13609401E+04 E0= -.13609395E+04  d E =-.136094E+04  mag=    34.9820
  10 F= -.13609690E+04 E0= -.13609685E+04  d E =-.136097E+04  mag=    34.9856
  11 F= -.13609444E+04 E0= -.13609441E+04  d E =-.136094E+04  mag=    34.9924
  12 F= -.13609956E+04 E0= -.13609952E+04  d E =-.136100E+04  mag=    34.9884
  13 F= -.13609900E+04 E0= -.13609899E+04  d E =-.136099E+04  mag=    34.9973
  14 F= -.13610180E+04 E0= -.13610177E+04  d E =-.136102E+04  mag=    34.9916
  15 F= -.13599191E+04 E0= -.13599153E+04  d E =-.135992E+04  mag=    34.6642
   1 F= -.13610212E+04 E0= -.13610208E+04  d E =-.914918E-03  mag=    34.9893

       N       E                     dE             d eps       ncg     rms          rms(c)
DAV:   1    -0.136102110096E+04   -0.13610E+04   -0.20468E-03  1016   0.281E-01    0.984E-02
DAV:   2    -0.136102116720E+04   -0.66237E-04   -0.71394E-04   912   0.193E-01    0.636E-02
DAV:   3    -0.136102121444E+04   -0.47245E-04   -0.51415E-04   912   0.157E-01
   1 F= -.13610212E+04 E0= -.13610208E+04  d E =-.914918E-03  mag=    34.9893

  free  energy   TOTEN  =     -1361.02121444 eV
  energy  without entropy=    -1361.02029953  energy(sigma->0) =    -1361.02075698
```

It started from PET-OMat's structure, slightly shaken. In 17 steps F fell by 11.91 eV, E0 ended at −1361.0208 eV, and the largest force ended at 0.718 eV/Å. The cell's moment is 34.99 μB, against 36.00 without the defect. The relaxation took 450 min of wall time on 16 CPU cores.

Its atoms are O 1 to 72, Cl 73 to 91, Rb 92 to 109 and Er 110 to 121. These are the relaxed atoms nearest to the defect, and any others that moved far, with the moments that VASP found in their spheres.

| Atom | From the defect (Å) | Offset x, y, z (Å) | Moved (Å) | Moment (μB) |
|---|---|---|---|---|
| Cl91 (the defect's) | 0.00 | 0.00 0.00 0.00 |  | −0.39 |
| Cl85 | 2.68 | 0.03 1.42 −2.28 | 1.02 | −0.20 |
| Cl75 | 2.83 | 0.70 −1.65 2.19 | 0.29 | −0.14 |
| Rb109 | 3.07 | 0.43 −2.46 −1.78 | 0.65 | 0.01 |
| Rb99 | 3.10 | 0.44 2.07 2.26 | 0.36 | 0.00 |
| Rb94 | 3.28 | 3.05 0.87 −0.84 | 0.10 | 0.00 |
| Rb106 | 3.31 | −3.04 0.87 −0.98 | 0.22 | 0.00 |
| Cl88 | 3.79 | −2.74 −2.44 −0.96 | 0.15 | 0.02 |
| Cl77 | 3.84 | −2.67 1.41 2.37 | 0.02 | 0.00 |
| Rb107 | 3.84 | −2.43 −1.90 2.29 | 0.08 | 0.00 |
| O69 | 4.18 | −1.57 −0.89 −3.77 | 0.22 | 0.84 |
| Cl76 | 4.36 | 3.52 −2.44 −0.80 | 0.12 | 0.01 |
| O24 | 4.37 | 2.17 −0.39 −3.77 | 0.42 | −0.81 |
| Cl83 | 4.58 | 3.64 1.40 2.41 | 0.05 | 0.00 |
| O17 | 5.23 | 1.85 −0.05 −4.89 | 0.30 | −0.83 |
| O12 | 5.63 | 2.35 −3.25 −3.96 | 0.59 | 0.82 |
| O5 | 6.50 | 2.35 −3.15 −5.18 | 0.36 | 0.83 |

VASP's levels round the last filled one were these, in eV.

```
 spin component 1
 k-point     1 :       0.2300    0.3530    0.4580
  band No.  band energies     occupation
    412      -0.9862      1.00000
    413      -0.9193      1.00000
    414      -0.8584      1.00000
    415      -0.8347      1.00000
    416      -0.7522      1.00000
    417      -0.6480      0.99324
    418      -0.2486      0.00000
    419      -0.2185      0.00000
    420      -0.2004      0.00000
    421      -0.1641      0.00000
    422      -0.1382      0.00000
    423      -0.1266      0.00000
 spin component 2
 k-point     1 :       0.2300    0.3530    0.4580
  band No.  band energies     occupation
    377      -0.9802      1.00000
    378      -0.9107      1.00000
    379      -0.8553      1.00000
    380      -0.8296      1.00000
    381      -0.7470      1.00000
    382      -0.6494      0.99487
    383      -0.5811      0.01189
    384      -0.5124      0.00000
    385      -0.4672      0.00000
    386      -0.4576      0.00000
    387      -0.4277      0.00000
    388      -0.3943      0.00000
```

The mean potential at the atoms differs from the perfect cell's so that −0.067 eV is added to each, and the perfect cell's highest filled level, −0.709 eV, is taken away. The shares are from VASP's projections on the atoms.

| Spin | Band | Level (eV) | Filling | Atoms spanned | Largest shares |
|---|---|---|---|---|---|
| up | 417 | −0.01 | 0.99 | 15.8 | O63 10%, O18 10%, O66 10% |
| up | 418 | 0.39 | 0.00 | 2.2 | O41 49%, O48 47% |
| down | 382 | −0.01 | 0.99 | 16 | O63 11%, O66 11%, O18 9% |
| down | 383 | 0.06 | 0.01 | 8.4 | O52 21%, O57 20%, O44 11% |

The defect, or an ion beside it, has taken one or more electrons from the host, each of which leaves a hole. The orbital that holds the hole, or part of it, spans 8.4 atoms and lies near the valence band's edge, so the hole has gone to the band. From this start the defect doesn't localise that carrier, so this isn't counted as a charge state of its own. The carrier is taken as free, which leaves out any weaker binding.

##### Charge −1

VASP printed this energy after each step of the relaxation, in eV, and then these last iterations.

```
   1 F= -.13481629E+04 E0= -.13481581E+04  d E =-.974945E-02  mag=    34.0304
   1 F= -.13519591E+04 E0= -.13519534E+04  d E =-.135196E+04  mag=    34.0647
   2 F= -.13564788E+04 E0= -.13564730E+04  d E =-.135648E+04  mag=    34.0856
   3 F= -.13587652E+04 E0= -.13587596E+04  d E =-.135877E+04  mag=    34.1458
   4 F= -.13600002E+04 E0= -.13599939E+04  d E =-.136000E+04  mag=    34.3453
   5 F= -.13605537E+04 E0= -.13605469E+04  d E =-.136055E+04  mag=    34.4626
   6 F= -.13604692E+04 E0= -.13604624E+04  d E =-.136047E+04  mag=    34.3838
   7 F= -.13609505E+04 E0= -.13609437E+04  d E =-.136095E+04  mag=    34.5732
   1 F= -.13609560E+04 E0= -.13609497E+04  d E =-.125576E-01  mag=    34.5592
   1 F= -.13609539E+04 E0= -.13609488E+04  d E =-.102087E-01  mag=    34.5396
   1 F= -.13611966E+04 E0= -.13611900E+04  d E =-.131073E-01  mag=    34.6014
   1 F= -.13611738E+04 E0= -.13611682E+04  d E =-.111561E-01  mag=    36.0000
   1 F= -.13612162E+04 E0= -.13612107E+04  d E =-.136122E+04  mag=    36.0000
   2 F= -.13611787E+04 E0= -.13611737E+04  d E =-.136118E+04  mag=    36.0000
   3 F= -.13613308E+04 E0= -.13613255E+04  d E =-.136133E+04  mag=    36.0000
   4 F= -.13613869E+04 E0= -.13613815E+04  d E =-.136139E+04  mag=    36.0000
   5 F= -.13614321E+04 E0= -.13614271E+04  d E =-.136143E+04  mag=    36.0000
   6 F= -.13614492E+04 E0= -.13614442E+04  d E =-.136145E+04  mag=    36.0000
   7 F= -.13614640E+04 E0= -.13614591E+04  d E =-.136146E+04  mag=    36.0000
   8 F= -.13614661E+04 E0= -.13614612E+04  d E =-.136147E+04  mag=    36.0000
   9 F= -.13614846E+04 E0= -.13614796E+04  d E =-.136148E+04  mag=    36.0000
  10 F= -.13599207E+04 E0= -.13599155E+04  d E =-.135992E+04  mag=    36.0000
  11 F= -.13614575E+04 E0= -.13614526E+04  d E =-.136146E+04  mag=    36.0000
  12 F= -.13609383E+04 E0= -.13609336E+04  d E =-.136094E+04  mag=    36.0000
  13 F= -.13614178E+04 E0= -.13614130E+04  d E =-.136142E+04  mag=    36.0000
  14 F= -.13612562E+04 E0= -.13612514E+04  d E =-.136126E+04  mag=    36.0000
  15 F= -.13614263E+04 E0= -.13614215E+04  d E =-.136143E+04  mag=    36.0000
  16 F= -.13614079E+04 E0= -.13614027E+04  d E =-.136141E+04  mag=    36.0000
   1 F= -.13614152E+04 E0= -.13614100E+04  d E =-.104725E-01  mag=    36.0000
   1 F= -.13614872E+04 E0= -.13614830E+04  d E =-.846446E-02  mag=    36.0000

       N       E                     dE             d eps       ncg     rms          rms(c)
DAV:   1    -0.136149810733E+04   -0.13615E+04   -0.99405E-02  2250   0.432E-01    0.182E+00
DAV:   2    -0.136148480605E+04    0.13301E-01   -0.88095E-03  1440   0.237E-01    0.182E+00
DAV:   3    -0.136148132717E+04    0.34789E-02   -0.24736E-03   960   0.176E-01    0.151E+00
DAV:   4    -0.136148359721E+04   -0.22700E-02   -0.22754E-03   960   0.138E-01    0.122E+00
DAV:   5    -0.136148560977E+04   -0.20126E-02   -0.24317E-03  1065   0.141E-01    0.960E-01
DAV:   6    -0.136148719562E+04   -0.15859E-02   -0.18065E-03   960   0.123E-01
   1 F= -.13614872E+04 E0= -.13614830E+04  d E =-.846446E-02  mag=    36.0000

  free  energy   TOTEN  =     -1361.48719562 eV
  energy  without entropy=    -1361.47873116  energy(sigma->0) =    -1361.48296339
```

It started from PET-OMat's structure, with the bonds round one or two ions bent to hold the extra charge, slightly shaken. In 30 steps F fell by 13.32 eV, E0 ended at −1361.4830 eV, and the largest force ended at 0.208 eV/Å. The cell's moment is 36.00 μB, against 36.00 without the defect. The last 19 of those steps, a run of their own, and the second sampling of k took 170 min of wall time on 60 CPU cores.

Its atoms are O 1 to 72, Cl 73 to 91, Rb 92 to 109 and Er 110 to 121. These are the relaxed atoms nearest to the defect, and any others that moved far, with the moments that VASP found in their spheres.

| Atom | From the defect (Å) | Offset x, y, z (Å) | Moved (Å) | Moment (μB) |
|---|---|---|---|---|
| Cl91 (the defect's) | 0.00 | 0.00 0.00 0.00 |  | 0.21 |
| Cl85 | 2.86 | 0.15 1.36 −2.51 | 1.25 | 0.21 |
| Cl75 | 2.99 | 0.79 −1.79 2.26 | 0.38 | 0.07 |
| Rb99 | 3.04 | 0.53 1.93 2.28 | 0.37 | 0.00 |
| Rb109 | 3.10 | 0.51 −2.47 −1.79 | 0.60 | 0.00 |
| Rb106 | 3.20 | −2.90 0.82 −1.08 | 0.30 | 0.00 |
| Rb94 | 3.26 | 3.04 0.79 −0.88 | 0.18 | 0.00 |
| Rb107 | 3.76 | −2.31 −1.95 2.24 | 0.14 | 0.00 |
| Cl77 | 3.77 | −2.58 1.33 2.40 | 0.06 | 0.00 |
| Cl88 | 3.78 | −2.67 −2.51 −0.96 | 0.11 | 0.01 |
| O69 | 4.27 | −1.43 −1.00 −3.90 | 0.25 | 0.82 |
| Cl76 | 4.45 | 3.59 −2.51 −0.79 | 0.13 | 0.01 |
| O24 | 4.50 | 2.31 −0.41 −3.84 | 0.40 | −0.81 |
| Rb97 | 4.54 | −0.61 4.31 −1.28 | 0.05 | 0.00 |
| O36 | 5.56 | 0.84 3.73 −4.03 | 0.40 | 0.82 |
| O12 | 5.71 | 2.39 −3.25 −4.04 | 0.53 | 0.80 |
| O4 | 5.74 | −2.05 2.00 −4.97 | 0.39 | 0.81 |
| O5 | 6.59 | 2.40 −3.15 −5.27 | 0.42 | 0.83 |

VASP's levels round the last filled one were these, in eV.

```
 spin component 1
 k-point     1 :       0.2300    0.3530    0.4580
  band No.  band energies     occupation
    413      -1.0919      1.00000
    414      -1.0348      1.00000
    415      -0.9885      1.00000
    416      -0.9440      1.00000
    417      -0.8680      1.00000
    418      -0.7806      1.00000
    419      -0.1806      0.00000
    420      -0.1697      0.00000
    421      -0.0944      0.00000
    422      -0.0888      0.00000
    423      -0.0398      0.00000
    424       0.0466      0.00000
 spin component 2
 k-point     1 :       0.2300    0.3530    0.4580
  band No.  band energies     occupation
    377      -1.0474      1.00000
    378      -0.9860      1.00000
    379      -0.9550      1.00000
    380      -0.8788      1.00000
    381      -0.7743      1.00000
    382      -0.4500      0.79472
    383      -0.4258      0.18650
    384      -0.4090      0.01878
    385      -0.3609      0.00000
    386      -0.2950      0.00000
    387      -0.2525      0.00000
    388      -0.2323      0.00000
```

The mean potential at the atoms differs from the perfect cell's so that −0.094 eV is added to each, and the perfect cell's highest filled level, −0.709 eV, is taken away. The shares are from VASP's projections on the atoms.

| Spin | Band | Level (eV) | Filling | Atoms spanned | Largest shares |
|---|---|---|---|---|---|
| up | 418 | −0.17 | 1.00 | 14.4 | O66 14%, O63 14%, O39 7% |
| up | 419 | 0.43 | 0.00 | 2.6 | O65 45%, O72 42%, O41 6% |
| down | 382 | 0.17 | 0.79 | 11.9 | Cl91 22%, Cl85 13%, Cl75 8% |
| down | 383 | 0.19 | 0.19 | 14.4 | Cl91 18%, Cl85 11%, O57 7% |

The orbital that holds the electron, or part of it, spans 14.4 atoms and lies near the conduction band's edge, so the electron has gone to the band. From this start the defect doesn't localise that carrier, so this isn't counted as a charge state of its own. The carrier is taken as free, which leaves out any weaker binding.

#### The Cl-on-Rb antisite, on site Rb1

##### Charge +4

VASP printed this energy after each step of the relaxation, in eV, and then these last iterations.

```
   1 F= -.13353896E+04 E0= -.13353871E+04  d E =-.504216E-02  mag=    34.0000
   1 F= -.13370769E+04 E0= -.13370719E+04  d E =-.133708E+04  mag=    34.0000
   2 F= -.13377226E+04 E0= -.13377182E+04  d E =-.133772E+04  mag=    34.0000
   3 F= -.13375711E+04 E0= -.13375657E+04  d E =-.133757E+04  mag=    34.0000
   4 F= -.13384291E+04 E0= -.13384235E+04  d E =-.133843E+04  mag=    34.0000
   5 F= -.13382891E+04 E0= -.13382837E+04  d E =-.133829E+04  mag=    32.5973
   6 F= -.13387321E+04 E0= -.13387265E+04  d E =-.133873E+04  mag=    32.8989
   7 F= -.13393256E+04 E0= -.13393205E+04  d E =-.133933E+04  mag=    32.6708
   1 F= -.13395355E+04 E0= -.13395300E+04  d E =-.110224E-01  mag=    32.7300
   1 F= -.13395372E+04 E0= -.13395316E+04  d E =-.110395E-01  mag=    34.7396
   1 F= -.13397348E+04 E0= -.13397292E+04  d E =-.133973E+04  mag=    34.9932
   1 F= -.13397461E+04 E0= -.13397422E+04  d E =-.789437E-02  mag=    34.9949
   1 F= -.13397511E+04 E0= -.13397456E+04  d E =-.109593E-01  mag=    34.0000
   1 F= -.13377888E+04 E0= -.13377835E+04  d E =-.133779E+04  mag=    34.0000
   2 F= -.13399140E+04 E0= -.13399085E+04  d E =-.133991E+04  mag=    34.0000
   3 F= -.13392336E+04 E0= -.13392279E+04  d E =-.133923E+04  mag=    34.0000
   4 F= -.13400570E+04 E0= -.13400515E+04  d E =-.134006E+04  mag=    34.0000
   5 F= -.13398252E+04 E0= -.13398198E+04  d E =-.133983E+04  mag=    34.0000
   6 F= -.13401072E+04 E0= -.13401017E+04  d E =-.134011E+04  mag=    34.0000
   7 F= -.13399146E+04 E0= -.13399091E+04  d E =-.133991E+04  mag=    34.0000
   8 F= -.13401197E+04 E0= -.13401143E+04  d E =-.134012E+04  mag=    34.0000
   9 F= -.13400090E+04 E0= -.13400034E+04  d E =-.134001E+04  mag=    34.0000
  10 F= -.13401495E+04 E0= -.13401440E+04  d E =-.134015E+04  mag=    34.0000
  11 F= -.13400155E+04 E0= -.13400099E+04  d E =-.134002E+04  mag=    34.0000
  12 F= -.13401547E+04 E0= -.13401492E+04  d E =-.134015E+04  mag=    34.0000
  13 F= -.13401053E+04 E0= -.13400997E+04  d E =-.134011E+04  mag=    34.0000
  14 F= -.13401741E+04 E0= -.13401686E+04  d E =-.134017E+04  mag=    34.0000
  15 F= -.13401437E+04 E0= -.13401381E+04  d E =-.134014E+04  mag=    34.0000
  16 F= -.13401794E+04 E0= -.13401738E+04  d E =-.134018E+04  mag=    34.0000
  17 F= -.13401400E+04 E0= -.13401344E+04  d E =-.134014E+04  mag=    34.0000
  18 F= -.13401835E+04 E0= -.13401779E+04  d E =-.134018E+04  mag=    34.0000
  19 F= -.13401753E+04 E0= -.13401698E+04  d E =-.134018E+04  mag=    34.0000
  20 F= -.13400192E+04 E0= -.13400137E+04  d E =-.134002E+04  mag=    34.0000
  21 F= -.13401576E+04 E0= -.13401521E+04  d E =-.134016E+04  mag=    34.0000
  22 F= -.13400466E+04 E0= -.13400410E+04  d E =-.134005E+04  mag=    34.0000
  23 F= -.13401603E+04 E0= -.13401548E+04  d E =-.134016E+04  mag=    34.0000
   1 F= -.13401823E+04 E0= -.13401768E+04  d E =-.108770E-01  mag=    34.0000

       N       E                     dE             d eps       ncg     rms          rms(c)
DAV:   1    -0.134018838788E+04   -0.13402E+04   -0.11812E-01  2475   0.939E-01    0.186E+00
DAV:   2    -0.134018567242E+04    0.27155E-02   -0.36481E-03  1155   0.231E-01    0.182E+00
DAV:   3    -0.134018324847E+04    0.24239E-02   -0.14995E-03   990   0.209E-01    0.146E+00
DAV:   4    -0.134018228736E+04    0.96111E-03   -0.14769E-03  1005   0.148E-01
   1 F= -.13401823E+04 E0= -.13401768E+04  d E =-.108770E-01  mag=    34.0000

  free  energy   TOTEN  =     -1340.18228736 eV
  energy  without entropy=    -1340.17141036  energy(sigma->0) =    -1340.17684886
```

It started from the perfect crystal's positions, slightly shaken. In 37 steps F fell by 4.79 eV, E0 ended at −1340.1769 eV, and the largest force ended at 0.206 eV/Å. The cell's moment is 34.00 μB, against 36.00 without the defect. The last 25 of those steps, a run of their own, and the second sampling of k took 261 min of wall time on 60 CPU cores.

Its atoms are O 1 to 72, Cl 73 to 91, Rb 92 to 108 and Er 109 to 120. These are the relaxed atoms nearest to the defect, and any others that moved far, with the moments that VASP found in their spheres.

| Atom | From the defect (Å) | Offset x, y, z (Å) | Moved (Å) | Moment (μB) |
|---|---|---|---|---|
| Cl79 (the defect's) | 0.00 | 0.00 0.00 0.00 | 0.98 | −0.03 |
| O3 | 1.69 | −0.76 0.85 −1.26 | 0.17 | 0.00 |
| Er110 | 2.99 | 0.11 −0.43 −2.96 | 0.12 | 0.00 |
| O63 | 3.04 | −0.85 −2.23 −1.89 | 0.27 | −0.39 |
| O50 | 3.24 | 2.09 −1.42 −2.03 | 0.06 | 0.00 |
| Cl85 | 3.30 | 3.25 0.08 0.56 | 0.23 | −0.06 |
| Cl78 | 3.38 | −3.34 0.22 0.49 | 0.11 | 0.00 |
| Er112 | 3.47 | −0.20 3.06 −1.63 | 0.29 | −0.02 |
| Cl87 | 3.49 | 0.82 −3.27 0.89 | 0.12 | 0.00 |
| O14 | 3.51 | 1.98 2.36 −1.68 | 0.11 | −0.01 |
| Cl74 | 3.55 | −0.28 3.41 0.96 | 0.24 | 0.01 |
| Er109 | 3.64 | −2.94 0.67 −2.04 | 0.18 | −0.01 |
| O13 | 3.68 | 1.50 1.64 −2.93 | 0.12 | −0.01 |
| Rb107 | 3.72 | −2.29 −2.79 0.91 | 0.36 | 0.01 |
| O18 | 4.28 | −1.83 2.44 −3.00 | 0.35 | 0.39 |
| Rb101 | 4.51 | 2.86 3.33 1.04 | 0.46 | 0.01 |
| Rb95 | 4.99 | −3.46 3.45 1.04 | 0.42 | 0.01 |
| Rb97 | 6.54 | 6.40 0.07 1.34 | 0.44 | 0.00 |

VASP's levels round the last filled one were these, in eV.

```
 spin component 1
 k-point     1 :       0.2300    0.3530    0.4580
  band No.  band energies     occupation
    406      -2.0373      1.00000
    407      -2.0114      1.00000
    408      -1.9820      1.00000
    409      -1.9554      1.00000
    410      -1.9335      1.00000
    411      -1.8423      0.60680
    412      -1.8346      0.39320
    413      -0.3370      0.00000
    414      -0.2555      0.00000
    415       0.4481      0.00000
    416       0.4675      0.00000
    417       0.4816      0.00000
 spin component 2
 k-point     1 :       0.2300    0.3530    0.4580
  band No.  band energies     occupation
    372      -2.1184      1.00000
    373      -2.1039      1.00000
    374      -2.0677      1.00000
    375      -2.0609      1.00000
    376      -2.0259      1.00000
    377      -1.9927      1.00000
    378      -0.5159      0.00000
    379       0.0472      0.00000
    380       0.1108      0.00000
    381       0.1357      0.00000
    382       0.2398      0.00000
    383       0.2703      0.00000
```

The mean potential at the atoms differs from the perfect cell's so that +0.099 eV is added to each, and the perfect cell's highest filled level, −0.709 eV, is taken away. The shares are from VASP's projections on the atoms.

| Spin | Band | Level (eV) | Filling | Atoms spanned | Largest shares |
|---|---|---|---|---|---|
| up | 411 | −1.03 | 0.61 | 7.3 | Cl80 25%, Cl76 18%, Cl73 13% |
| up | 412 | −1.03 | 0.39 | 8.9 | O27 28%, O42 12%, Cl85 10% |
| down | 377 | −1.19 | 1.00 | 14.9 | O6 18%, O51 12%, O15 8% |
| down | 378 | 0.29 | 0.00 | 3.1 | O15 42%, O18 37%, Er112 3% |

The defect, or an ion beside it, has taken one or more electrons from the host, each of which leaves a hole. The orbital that holds the hole, or part of it, spans 7.3 atoms and lies near the valence band's edge, so the hole has gone to the band. From this start the defect doesn't localise that carrier, so this isn't counted as a charge state of its own. The carrier is taken as free, which leaves out any weaker binding.

##### Charge +3

VASP printed this energy after each step of the relaxation, in eV, and then these last iterations.

```
   1 F= -.13372051E+04 E0= -.13372009E+04  d E =-.846607E-02  mag=    39.3584
   1 F= -.13384784E+04 E0= -.13384784E+04  d E =-.133848E+04  mag=    41.0000
   2 F= -.13390379E+04 E0= -.13390379E+04  d E =-.133904E+04  mag=    41.0000
   3 F= -.13396029E+04 E0= -.13396021E+04  d E =-.133960E+04  mag=    40.9729
   4 F= -.13398286E+04 E0= -.13398265E+04  d E =-.133983E+04  mag=    40.8426
   5 F= -.13398443E+04 E0= -.13398443E+04  d E =-.133984E+04  mag=    41.0000
   6 F= -.13401092E+04 E0= -.13401092E+04  d E =-.134011E+04  mag=    41.0000
   7 F= -.13400460E+04 E0= -.13400460E+04  d E =-.134005E+04  mag=    41.0000
   8 F= -.13404021E+04 E0= -.13404021E+04  d E =-.134040E+04  mag=    41.0000
   9 F= -.13403474E+04 E0= -.13403474E+04  d E =-.134035E+04  mag=    41.0000
  10 F= -.13405316E+04 E0= -.13405316E+04  d E =-.134053E+04  mag=    41.0000
  11 F= -.13405245E+04 E0= -.13405245E+04  d E =-.134052E+04  mag=    41.0000
  12 F= -.13405578E+04 E0= -.13405578E+04  d E =-.134056E+04  mag=    41.0000
  13 F= -.13405452E+04 E0= -.13405452E+04  d E =-.134055E+04  mag=    41.0000
  14 F= -.13405707E+04 E0= -.13405707E+04  d E =-.134057E+04  mag=    41.0000
  15 F= -.13405506E+04 E0= -.13405506E+04  d E =-.134055E+04  mag=    41.0000
  16 F= -.13406039E+04 E0= -.13406039E+04  d E =-.134060E+04  mag=    41.0000
  17 F= -.13405830E+04 E0= -.13405830E+04  d E =-.134058E+04  mag=    41.0000
  18 F= -.13406160E+04 E0= -.13406160E+04  d E =-.134062E+04  mag=    41.0000
   1 F= -.13406182E+04 E0= -.13406182E+04  d E =-.598645E-31  mag=    41.0000

       N       E                     dE             d eps       ncg     rms          rms(c)
DAV:   1    -0.134061820602E+04   -0.13406E+04   -0.11563E-04   880   0.602E-02    0.238E-02
DAV:   2    -0.134061821243E+04   -0.64162E-05   -0.59087E-05   880   0.521E-02    0.157E-02
DAV:   3    -0.134061821665E+04   -0.42173E-05   -0.44278E-05   856   0.401E-02
   1 F= -.13406182E+04 E0= -.13406182E+04  d E =-.598645E-31  mag=    41.0000

  free  energy   TOTEN  =     -1340.61821665 eV
  energy  without entropy=    -1340.61821665  energy(sigma->0) =    -1340.61821665
```

It has 1 electron more than the nominal charges would give. It started from the perfect crystal's positions, with the bonds round one or two ions bent to hold the extra charge, slightly shaken. In 20 steps F fell by 3.41 eV, E0 ended at −1340.6182 eV, and the largest force ended at 0.084 eV/Å. The cell's moment is 41.00 μB, against 36.00 without the defect. The relaxation and the second sampling of k took 418 min of wall time on 16 CPU cores.

Its atoms are O 1 to 72, Cl 73 to 91, Rb 92 to 108 and Er 109 to 120. These are the relaxed atoms nearest to the defect, and any others that moved far, with the moments that VASP found in their spheres.

| Atom | From the defect (Å) | Offset x, y, z (Å) | Moved (Å) | Moment (μB) |
|---|---|---|---|---|
| Cl79 (the defect's) | 0.00 | 0.00 0.00 0.00 | 0.42 | 0.78 |
| O3 | 2.38 | −0.89 0.93 −2.00 | 0.07 | 0.49 |
| Cl85 | 2.71 | 2.71 0.13 −0.10 | 0.24 | 0.28 |
| Cl78 | 3.35 | −3.35 0.24 −0.06 | 0.07 | 0.05 |
| O63 | 3.40 | −0.98 −2.18 −2.42 | 0.21 | 0.41 |
| Cl87 | 3.47 | 0.72 −3.39 0.32 | 0.13 | 0.01 |
| O8 | 3.49 | −1.79 1.37 2.66 | 0.16 | 0.83 |
| O50 | 3.53 | 1.94 −1.36 −2.61 | 0.03 | 0.00 |
| Cl74 | 3.55 | −0.42 3.51 0.33 | 0.31 | 0.01 |
| Er110 | 3.55 | −0.04 −0.39 −3.53 | 0.08 | −0.01 |
| Rb107 | 3.71 | −2.40 −2.82 0.26 | 0.34 | 0.01 |
| O68 | 3.73 | −1.36 −1.94 2.89 | 0.18 | 0.82 |
| O55 | 3.74 | 1.99 −1.15 2.95 | 0.04 | 0.82 |
| Er112 | 3.81 | −0.35 3.05 −2.25 | 0.28 | −0.03 |
| Rb101 | 4.41 | 2.70 3.47 0.30 | 0.31 | 0.01 |
| Rb95 | 4.87 | 3.79 −3.03 0.33 | 0.33 | 0.01 |
| Rb97 | 6.23 | 6.20 0.09 0.65 | 0.37 | 0.01 |

VASP's levels round the last filled one were these, in eV.

```
 spin component 1
 k-point     1 :       0.2300    0.3530    0.4580
  band No.  band energies     occupation
    410      -1.7837      1.00000
    411      -1.7666      1.00000
    412      -1.7539      1.00000
    413      -1.6980      1.00000
    414      -1.6795      1.00000
    415      -1.5625      1.00000
    416       0.4087      0.00000
    417       0.4361      0.00000
    418       0.4465      0.00000
    419       0.4956      0.00000
    420       0.5282      0.00000
    421       0.5366      0.00000
 spin component 2
 k-point     1 :       0.2300    0.3530    0.4580
  band No.  band energies     occupation
    369      -1.7967      1.00000
    370      -1.7655      1.00000
    371      -1.7586      1.00000
    372      -1.6966      1.00000
    373      -1.6841      1.00000
    374      -1.5668      1.00000
    375      -1.0609      0.00000
    376      -0.4559      0.00000
    377      -0.3488      0.00000
    378      -0.2607      0.00000
    379      -0.1416      0.00000
    380      -0.1317      0.00000
```

The mean potential at the atoms differs from the perfect cell's so that +0.097 eV is added to each, and the perfect cell's highest filled level, −0.709 eV, is taken away. The shares are from VASP's projections on the atoms.

| Spin | Band | Level (eV) | Filling | Atoms spanned | Largest shares |
|---|---|---|---|---|---|
| up | 415 | −0.76 | 1.00 | 6 | Cl86 23%, Cl73 21%, Cl80 18% |
| up | 416 | 1.21 | 0.00 | 2.2 | O41 49%, O48 46% |
| down | 374 | −0.76 | 1.00 | 5.9 | Cl86 23%, Cl73 21%, Cl80 18% |
| down | 375 | −0.26 | 0.00 | 3.1 | Cl79 49%, Cl85 27%, O3 9% |

VASP's potentials at the atoms were these, in eV.

```
       1 -80.5006       2 -80.4499       3 -79.1283       4 -82.7303       5 -82.6441
       6 -77.8693       7 -83.0029       8 -82.3944       9 -82.7399      10 -82.5320
      11 -82.3775      12 -82.6653      13 -80.4049      14 -80.4569      15 -78.6752
      16 -82.6532      17 -82.8168      18 -78.7652      19 -82.7557      20 -83.2162
      21 -82.6662      22 -82.7572      23 -83.2227      24 -82.8213      25 -80.4512
      26 -80.4034      27 -77.9558      28 -82.8279      29 -82.6470      30 -77.8351
      31 -82.9457      32 -83.1460      33 -82.8409      34 -82.9959      35 -83.1492
      36 -82.6733      37 -80.3994      38 -80.4123      39 -78.6361      40 -82.7219
      41 -82.8555      42 -78.5941      43 -83.0615      44 -83.3271      45 -82.7370
      46 -83.0599      47 -83.3336      48 -82.8599      49 -80.4627      50 -80.3874
      51 -77.8010      52 -82.8279      53 -82.6832      54 -77.9202      55 -82.5380
      56 -82.9345      57 -82.8407      58 -82.9404      59 -82.9301      60 -82.7110
      61 -80.4476      62 -80.4951      63 -78.5900      64 -82.6434      65 -82.8254
      66 -78.5715      67 -82.9392      68 -82.7988      69 -82.6571      70 -82.9388
      71 -82.8053      72 -82.8278      73 -97.0126      74 -98.1006      75 -98.3656
      76 -97.1409      77 -98.4272      78 -98.3094      79 -99.6467      80 -97.0216
      81 -98.3859      82 -98.3498      83 -97.1333      84 -98.3229      85 -99.2090
      86 -97.0090      87 -97.9860      88 -98.3542      89 -97.1321      90 -98.3594
      91 -98.2388      92 -16.5566      93 -16.5018      94 -16.7255      95 -17.0551
      96 -16.4621      97 -16.9803      98 -16.5453      99 -16.5011     100 -16.6985
     101 -17.2237     102 -16.4670     103 -16.7919     104 -16.5207     105 -16.5107
     106 -16.7101     107 -16.8956     108 -16.4700     109 -41.4401     110 -41.5841
     111 -41.2327     112 -41.2510     113 -41.3340     114 -41.3851     115 -41.1337
     116 -41.1696     117 -41.2458     118 -41.2545     119 -41.1618     120 -41.0459
```

The point-charge model gives +1.946 eV for the images. Beyond 4.92 Å the 91 far atoms' potentials differ from the model's by +0.202 V, with a scatter of 0.642 V. So E_corr = 1.946 − (+3)(0.202) = +1.340 eV.

E_defect − E_perfect = −1340.6182 − (−1355.9388) = 15.321 eV.

With the second sampling of k the same atoms gave this.

```
   1 F= -.13406445E+04 E0= -.13406445E+04  d E =-.730456E-37  mag=    41.0000
```

There the difference is −1340.6445 − (−1355.9691) = 15.325 eV. The error bar is √(0.004² + 1.993² + 0.014²), which is rounded to 1.99 eV.

Against the pure elements, with E_F = 0, E_f = 15.321 + (1.340) + (−13.638) − (−5.951) + (+3)(−0.704) = 6.86 ± 1.99 eV. It becomes 6.86 + (−2.87) − (−1.25) = 5.24 eV when Rb-rich and 6.86 + (−3.96) − (−0.17) = 3.07 eV when Rb-poor.

##### Charge +2

VASP printed this energy after each step of the relaxation, in eV, and then these last iterations.

```
   1 F= -.13392190E+04 E0= -.13392135E+04  d E =-.110820E-01  mag=    36.0432
   1 F= -.13386121E+04 E0= -.13386120E+04  d E =-.133861E+04  mag=    31.9967
   2 F= -.13386609E+04 E0= -.13386591E+04  d E =-.133866E+04  mag=    29.8594
   3 F= -.13401454E+04 E0= -.13401454E+04  d E =-.134015E+04  mag=    31.7693
   1 F= -.13411732E+04 E0= -.13411732E+04  d E =-.115836E-17  mag=    38.0000
   1 F= -.13421026E+04 E0= -.13421026E+04  d E =-.245444E-37  mag=    35.9999
   1 F= -.13424256E+04 E0= -.13424256E+04  d E =-.203065E-24  mag=    36.0000
   1 F= -.13419946E+04 E0= -.13419946E+04  d E =-.774134E-22  mag=    34.0009
   1 F= -.13423365E+04 E0= -.13423365E+04  d E =-.840465E-20  mag=    32.0021
   1 F= -.13422946E+04 E0= -.13422946E+04  d E =-.228075E-35  mag=    32.0000
   1 F= -.13423211E+04 E0= -.13423211E+04  d E =-.855731E-24  mag=    31.9999
   1 F= -.13424184E+04 E0= -.13424184E+04  d E =-.118509E-12  mag=    32.0000
   1 F= -.13424257E+04 E0= -.13424257E+04  d E =-.143162E-13  mag=    32.0003
   1 F= -.13429715E+04 E0= -.13429715E+04  d E =-.348389E-34  mag=    33.9943
   1 F= -.13418196E+04 E0= -.13418196E+04  d E =-.134182E+04  mag=    34.0000
   2 F= -.13429500E+04 E0= -.13429500E+04  d E =-.134295E+04  mag=    34.0000
   3 F= -.13430619E+04 E0= -.13430619E+04  d E =-.134306E+04  mag=    34.0000
   4 F= -.13428800E+04 E0= -.13428800E+04  d E =-.134288E+04  mag=    34.0000
   5 F= -.13430859E+04 E0= -.13430859E+04  d E =-.134309E+04  mag=    34.0000
   6 F= -.13430326E+04 E0= -.13430326E+04  d E =-.134303E+04  mag=    34.0000
   7 F= -.13430994E+04 E0= -.13430994E+04  d E =-.134310E+04  mag=    34.0000
   8 F= -.13430701E+04 E0= -.13430701E+04  d E =-.134307E+04  mag=    34.0000
   9 F= -.13431009E+04 E0= -.13431009E+04  d E =-.134310E+04  mag=    34.0000
  10 F= -.13430868E+04 E0= -.13430868E+04  d E =-.134309E+04  mag=    34.0000
  11 F= -.13431019E+04 E0= -.13431019E+04  d E =-.134310E+04  mag=    34.0000
  12 F= -.13430874E+04 E0= -.13430874E+04  d E =-.134309E+04  mag=    34.0000
  13 F= -.13430965E+04 E0= -.13430965E+04  d E =-.134310E+04  mag=    34.0000
  14 F= -.13430399E+04 E0= -.13430399E+04  d E =-.134304E+04  mag=    34.0000
   1 F= -.13430969E+04 E0= -.13430969E+04  d E =-.337834E-23  mag=    34.0000

       N       E                     dE             d eps       ncg     rms          rms(c)
...
DAV:  11    -0.134310731415E+04    0.80255E-02   -0.92433E-03  2416   0.361E-01    0.210E-01
DAV:  12    -0.134310435371E+04    0.29604E-02   -0.61715E-03  2528   0.220E-01    0.181E-01
DAV:  13    -0.134310198314E+04    0.23706E-02   -0.13892E-03  1440   0.172E-01    0.117E-01
DAV:  14    -0.134309789103E+04    0.40921E-02   -0.74079E-03  2568   0.338E-01    0.132E-01
DAV:  15    -0.134309711241E+04    0.77862E-03   -0.56374E-03  2400   0.215E-01    0.148E-01
DAV:  16    -0.134309687755E+04    0.23486E-03   -0.22217E-03  1712   0.133E-01
   1 F= -.13430969E+04 E0= -.13430969E+04  d E =-.337834E-23  mag=    34.0000

  free  energy   TOTEN  =     -1343.09687755 eV
  energy  without entropy=    -1343.09687755  energy(sigma->0) =    -1343.09687755
```

It has 2 electrons more than the nominal charges would give. It started from the perfect crystal's positions, with the bonds round one or two ions bent to hold the extra charge, slightly shaken. In 29 steps F fell by 3.88 eV, E0 ended at −1343.0969 eV, and the largest force ended at 0.464 eV/Å. The cell's moment is 34.00 μB, against 36.00 without the defect. The last 16 of those steps, a run of their own, and the second sampling of k took 110 min of wall time on 16 CPU cores.

Its atoms are O 1 to 72, Cl 73 to 91, Rb 92 to 108 and Er 109 to 120. These are the relaxed atoms nearest to the defect, and any others that moved far, with the moments that VASP found in their spheres.

| Atom | From the defect (Å) | Offset x, y, z (Å) | Moved (Å) | Moment (μB) |
|---|---|---|---|---|
| Cl79 (the defect's) | 0.00 | 0.00 0.00 0.00 | 0.95 | −0.02 |
| O3 | 1.69 | −0.70 0.80 −1.32 | 0.15 | 0.00 |
| O63 | 3.03 | −0.75 −2.23 −1.90 | 0.26 | −0.42 |
| Er110 | 3.06 | 0.21 −0.44 −3.02 | 0.16 | 0.00 |
| O50 | 3.27 | 2.15 −1.42 −2.01 | 0.04 | 0.00 |
| Cl85 | 3.30 | 3.25 0.17 0.58 | 0.12 | 0.01 |
| Cl78 | 3.32 | −3.28 0.27 0.41 | 0.17 | 0.01 |
| Cl74 | 3.44 | −0.21 3.31 0.91 | 0.16 | 0.01 |
| O14 | 3.52 | 1.94 2.34 −1.77 | 0.04 | 0.00 |
| Er112 | 3.54 | −0.30 3.08 −1.73 | 0.19 | 0.00 |
| Cl87 | 3.56 | 0.90 −3.34 0.88 | 0.09 | 0.01 |
| Rb107 | 3.61 | −2.23 −2.74 0.76 | 0.32 | 0.01 |
| Er109 | 3.64 | −2.85 0.64 −2.18 | 0.11 | 0.00 |
| O8 | 3.75 | −1.57 1.28 3.15 | 0.18 | 0.84 |

VASP's levels round the last filled one were these, in eV.

```
 spin component 1
 k-point     1 :       0.2300    0.3530    0.4580
  band No.  band energies     occupation
    407      -1.7825      1.00000
    408      -1.7763      1.00000
    409      -1.7298      1.00000
    410      -1.6655      1.00000
    411      -1.5357      1.00000
    412      -1.3719      1.00000
    413      -0.1156      0.00000
    414      -0.0545      0.00000
    415       0.1667      0.00000
    416       0.1780      0.00000
    417       0.2080      0.00000
    418       0.2583      0.00000
 spin component 2
 k-point     1 :       0.2300    0.3530    0.4580
  band No.  band energies     occupation
    373      -1.8112      1.00000
    374      -1.7876      1.00000
    375      -1.7704      1.00000
    376      -1.6913      1.00000
    377      -1.5547      1.00000
    378      -1.3844      1.00000
    379      -0.2052      0.00000
    380      -0.1273      0.00000
    381      -0.0729      0.00000
    382       0.0155      0.00000
    383       0.0309      0.00000
    384       0.0405      0.00000
```

The mean potential at the atoms differs from the perfect cell's so that +0.063 eV is added to each, and the perfect cell's highest filled level, −0.709 eV, is taken away. The shares are from VASP's projections on the atoms.

| Spin | Band | Level (eV) | Filling | Atoms spanned | Largest shares |
|---|---|---|---|---|---|
| up | 412 | −0.60 | 1.00 | 6.5 | O15 29%, O18 23%, O27 8% |
| up | 413 | 0.66 | 0.00 | 3.3 | O42 41%, O39 35%, O63 3% |
| down | 378 | −0.61 | 1.00 | 6.2 | O15 30%, O18 24%, O27 8% |
| down | 379 | 0.57 | 0.00 | 3.2 | O47 41%, O44 37%, O31 3% |

VASP's potentials at the atoms were these, in eV.

```
       1 -80.2516       2 -80.1820       3 -80.3874       4 -82.9904       5 -82.8954
       6 -77.4818       7 -83.0644       8 -82.4743       9 -83.0036      10 -82.5962
      11 -82.4637      12 -82.9227      13 -80.0083      14 -80.0370      15 -77.2987
      16 -82.8806      17 -83.0476      18 -77.4230      19 -82.8027      20 -83.2101
      21 -82.8938      22 -82.8088      23 -83.2092      24 -83.0564      25 -80.3800
      26 -80.3772      27 -77.4902      28 -83.0300      29 -82.8763      30 -77.6192
      31 -83.0647      32 -83.0032      33 -83.0453      34 -83.0547      35 -82.9945
      36 -82.9038      37 -80.2659      38 -80.2912      39 -78.3863      40 -82.9589
      41 -83.0780      42 -78.3906      43 -83.0888      44 -83.3878      45 -82.9755
      46 -83.0912      47 -83.3891      48 -83.0885      49 -80.1159      50 -80.0068
      51 -77.5726      52 -83.0779      53 -82.9463      54 -77.6431      55 -82.6062
      56 -83.0739      57 -83.0940      58 -83.0570      59 -83.0677      60 -82.9762
      61 -80.2633      62 -80.2802      63 -78.3763      64 -82.9153      65 -83.0889
      66 -78.3411      67 -83.0430      68 -82.9700      69 -82.9295      70 -83.0462
      71 -82.9697      72 -83.0968      73 -97.2367      74 -97.8076      75 -98.2033
      76 -97.3335      77 -98.4303      78 -97.9282      79-100.1513      80 -97.2609
      81 -98.1456      82 -98.2911      83 -97.3324      84 -98.1683      85 -97.7070
      86 -97.2317      87 -97.9134      88 -98.3505      89 -97.3433      90 -98.3920
      91 -98.1058      92 -16.6286      93 -16.7120      94 -16.6889      95 -16.7571
      96 -16.6769      97 -16.5303      98 -16.4945      99 -16.7258     100 -16.7605
     101 -16.9475     102 -16.7087     103 -16.6566     104 -16.5519     105 -16.7348
     106 -16.6969     107 -16.8249     108 -16.7210     109 -41.1032     110 -41.6437
     111 -40.8767     112 -40.8468     113 -40.9743     114 -40.7949     115 -40.9694
     116 -40.8987     117 -41.0624     118 -41.1507     119 -40.9814     120 -40.8257
```

The point-charge model gives +0.865 eV for the images. Beyond 4.92 Å the 92 far atoms' potentials differ from the model's by +0.114 V, with a scatter of 0.470 V. So E_corr = 0.865 − (+2)(0.114) = +0.637 eV.

E_defect − E_perfect = −1343.0969 − (−1355.9388) = 12.842 eV.

With the second sampling of k the same atoms gave this.

```
   1 F= -.13431221E+04 E0= -.13431221E+04  d E =-.313084E-19  mag=    33.9997
```

There the difference is −1343.1221 − (−1355.9691) = 12.847 eV. The error bar is √(0.005² + 0.967² + 0.011²), which is rounded to 0.97 eV.

Against the pure elements, with E_F = 0, E_f = 12.842 + (0.637) + (−13.638) − (−5.951) + (+2)(−0.704) = 4.38 ± 0.97 eV. It becomes 4.38 + (−2.87) − (−1.25) = 2.76 eV when Rb-rich and 4.38 + (−3.96) − (−0.17) = 0.59 eV when Rb-poor.

##### Charge +1

VASP printed this energy after each step of the relaxation, in eV, and then these last iterations.

```
   1 F= -.13411038E+04 E0= -.13411038E+04  d E =-.264117E-04  mag=    35.0006
   1 F= -.13406993E+04 E0= -.13406984E+04  d E =-.134070E+04  mag=    34.9945
   1 F= -.13417063E+04 E0= -.13417062E+04  d E =-.128570E-03  mag=    39.0025
   1 F= -.13423011E+04 E0= -.13423010E+04  d E =-.152940E-03  mag=    39.0000
   1 F= -.13421235E+04 E0= -.13421235E+04  d E =-.195168E-06  mag=    36.9956
   1 F= -.13424992E+04 E0= -.13424992E+04  d E =-.121466E-05  mag=    37.0000
   1 F= -.13425043E+04 E0= -.13425042E+04  d E =-.101036E-04  mag=    35.0009
   1 F= -.13430942E+04 E0= -.13430942E+04  d E =-.134309E+04  mag=    35.0000
   2 F= -.13434009E+04 E0= -.13434009E+04  d E =-.134340E+04  mag=    35.0000
   3 F= -.13434935E+04 E0= -.13434935E+04  d E =-.134349E+04  mag=    35.0000
   4 F= -.13436362E+04 E0= -.13436362E+04  d E =-.134364E+04  mag=    35.0000
   5 F= -.13436969E+04 E0= -.13436969E+04  d E =-.134370E+04  mag=    35.0000
   6 F= -.13437831E+04 E0= -.13437831E+04  d E =-.134378E+04  mag=    35.0000
   7 F= -.13437477E+04 E0= -.13437477E+04  d E =-.134375E+04  mag=    35.0000
   8 F= -.13438334E+04 E0= -.13438334E+04  d E =-.134383E+04  mag=    35.0000
   9 F= -.13438117E+04 E0= -.13438117E+04  d E =-.134381E+04  mag=    35.0000
  10 F= -.13438568E+04 E0= -.13438568E+04  d E =-.134386E+04  mag=    35.0000
  11 F= -.13438441E+04 E0= -.13438441E+04  d E =-.134384E+04  mag=    35.0000
  12 F= -.13438607E+04 E0= -.13438607E+04  d E =-.134386E+04  mag=    35.0000
  13 F= -.13438479E+04 E0= -.13438479E+04  d E =-.134385E+04  mag=    35.0000
  14 F= -.13438675E+04 E0= -.13438675E+04  d E =-.134387E+04  mag=    35.0000
  15 F= -.13438570E+04 E0= -.13438570E+04  d E =-.134386E+04  mag=    35.0000
  16 F= -.13438698E+04 E0= -.13438698E+04  d E =-.134387E+04  mag=    35.0000
  17 F= -.13438632E+04 E0= -.13438632E+04  d E =-.134386E+04  mag=    35.0000
  18 F= -.13438722E+04 E0= -.13438722E+04  d E =-.134387E+04  mag=    35.0000
  19 F= -.13438686E+04 E0= -.13438686E+04  d E =-.134387E+04  mag=    35.0000
  20 F= -.13438734E+04 E0= -.13438734E+04  d E =-.134387E+04  mag=    35.0000
  21 F= -.13438667E+04 E0= -.13438667E+04  d E =-.134387E+04  mag=    35.0000
   1 F= -.13438667E+04 E0= -.13438667E+04  d E =-.120545E-23  mag=    35.0000

       N       E                     dE             d eps       ncg     rms          rms(c)
DAV:   1    -0.134386686901E+04   -0.13439E+04   -0.14161E-03  1755   0.148E-01    0.924E-02
DAV:   2    -0.134386675059E+04    0.11842E-03   -0.18422E-04   960   0.977E-02    0.590E-02
DAV:   3    -0.134386668109E+04    0.69499E-04   -0.16779E-04   990   0.763E-02    0.386E-02
DAV:   4    -0.134386668541E+04   -0.43121E-05   -0.97224E-05   960   0.678E-02
   1 F= -.13438667E+04 E0= -.13438667E+04  d E =-.120545E-23  mag=    35.0000

  free  energy   TOTEN  =     -1343.86668541 eV
  energy  without entropy=    -1343.86668541  energy(sigma->0) =    -1343.86668541
```

It has 3 electrons more than the nominal charges would give. It started from the perfect crystal's positions, with the bonds round one or two ions bent to hold the extra charge, slightly shaken. In 29 steps F fell by 2.76 eV, E0 ended at −1343.8667 eV, and the largest force ended at 0.132 eV/Å. The cell's moment is 35.00 μB, against 36.00 without the defect. The last 23 of those steps, a run of their own, and the second sampling of k took 49 min of wall time on 60 CPU cores.

Its atoms are O 1 to 72, Cl 73 to 91, Rb 92 to 108 and Er 109 to 120. These are the relaxed atoms nearest to the defect, and any others that moved far, with the moments that VASP found in their spheres.

| Atom | From the defect (Å) | Offset x, y, z (Å) | Moved (Å) | Moment (μB) |
|---|---|---|---|---|
| Cl79 (the defect's) | 0.00 | 0.00 0.00 0.00 | 0.91 | −0.01 |
| O3 | 1.70 | −0.70 0.81 −1.32 | 0.19 | 0.00 |
| O63 | 3.02 | −0.78 −2.19 −1.93 | 0.25 | −0.39 |
| Er110 | 3.09 | 0.19 −0.41 −3.06 | 0.14 | 0.00 |
| Cl85 | 3.28 | 3.23 0.24 0.50 | 0.08 | 0.01 |
| O50 | 3.29 | 2.15 −1.39 −2.08 | 0.05 | 0.00 |
| Cl78 | 3.34 | −3.30 0.29 0.39 | 0.18 | 0.01 |
| Cl74 | 3.44 | −0.20 3.31 0.90 | 0.12 | 0.01 |
| Cl87 | 3.51 | 0.89 −3.29 0.86 | 0.06 | 0.01 |
| O14 | 3.54 | 1.96 2.34 −1.81 | 0.03 | 0.00 |
| Er112 | 3.57 | −0.25 3.08 −1.79 | 0.16 | 0.00 |
| Rb107 | 3.62 | −2.25 −2.75 0.64 | 0.23 | 0.00 |
| Er109 | 3.65 | −2.83 0.64 −2.21 | 0.12 | 0.00 |
| O8 | 3.70 | −1.55 1.28 3.11 | 0.17 | 0.85 |

VASP's levels round the last filled one were these, in eV.

```
 spin component 1
 k-point     1 :       0.2300    0.3530    0.4580
  band No.  band energies     occupation
    408      -1.5257      1.00000
    409      -1.4657      1.00000
    410      -1.2855      1.00000
    411      -1.2468      1.00000
    412      -1.1036      1.00000
    413      -0.9591      1.00000
    414      -0.0752      0.00000
    415      -0.0493      0.00000
    416      -0.0416      0.00000
    417       0.0137      0.00000
    418       0.0392      0.00000
    419       0.0417      0.00000
 spin component 2
 k-point     1 :       0.2300    0.3530    0.4580
  band No.  band energies     occupation
    373      -1.5405      1.00000
    374      -1.4775      1.00000
    375      -1.2949      1.00000
    376      -1.2526      1.00000
    377      -1.1047      1.00000
    378      -0.9583      1.00000
    379      -0.3411      0.00000
    380      -0.2673      0.00000
    381      -0.2384      0.00000
    382      -0.1609      0.00000
    383      -0.1418      0.00000
    384      -0.1133      0.00000
```

The mean potential at the atoms differs from the perfect cell's so that +0.028 eV is added to each, and the perfect cell's highest filled level, −0.709 eV, is taken away. The shares are from VASP's projections on the atoms.

| Spin | Band | Level (eV) | Filling | Atoms spanned | Largest shares |
|---|---|---|---|---|---|
| up | 413 | −0.22 | 1.00 | 9.3 | O42 22%, O27 13%, O39 12% |
| up | 414 | 0.66 | 0.00 | 2.2 | O65 50%, O72 46% |
| down | 378 | −0.22 | 1.00 | 9.3 | O42 21%, O27 13%, O15 12% |
| down | 379 | 0.40 | 0.00 | 3.7 | O47 37%, O44 35%, O45 4% |

VASP's potentials at the atoms were these, in eV.

```
       1 -79.9128       2 -79.8672       3 -80.2342       4 -83.2395       5 -83.1572
       6 -77.0957       7 -83.2030       8 -82.6378       9 -83.2559      10 -82.7704
      11 -82.6199      12 -83.1824      13 -79.7495      14 -79.8037      15 -77.0074
      16 -83.1209      17 -83.3019      18 -77.3079      19 -82.9330      20 -83.3703
      21 -83.1386      22 -82.9489      23 -83.3620      24 -83.3124      25 -80.0368
      26 -80.0405      27 -77.0753      28 -83.2598      29 -83.1188      30 -77.3155
      31 -83.1967      32 -83.0977      33 -83.2775      34 -83.1856      35 -83.0788
      36 -83.1477      37 -79.8660      38 -79.8794      39 -77.0468      40 -83.1836
      41 -83.2996      42 -76.8560      43 -83.1935      44 -83.5150      45 -83.1980
      46 -83.2040      47 -83.5091      48 -83.3124      49 -79.9314      50 -79.8428
      51 -77.3348      52 -83.2856      53 -83.1954      54 -77.4794      55 -82.7849
      56 -83.1861      57 -83.3035      58 -83.1839      59 -83.1753      60 -83.2222
      61 -80.0884      62 -80.0901      63 -78.2030      64 -83.1682      65 -83.3301
      66 -78.2034      67 -83.1680      68 -83.1185      69 -83.1834      70 -83.1722
      71 -83.1116      72 -83.3370      73 -97.4046      74 -97.6965      75 -98.1112
      76 -97.4797      77 -98.4007      78 -97.8377      79 -99.9986      80 -97.4417
      81 -97.8204      82 -98.0262      83 -97.4689      84 -98.0676      85 -97.4307
      86 -97.3957      87 -97.7870      88 -98.2989      89 -97.5104      90 -98.1430
      91 -97.9883      92 -16.5869      93 -16.8468      94 -16.6474      95 -16.7258
      96 -16.8205      97 -16.3794      98 -16.4285      99 -16.8864     100 -16.6326
     101 -16.8008     102 -16.8712     103 -16.5105     104 -16.4618     105 -16.9018
     106 -16.6914     107 -16.7169     108 -16.8857     109 -40.9620     110 -41.5105
     111 -40.6290     112 -40.6722     113 -40.4905     114 -40.5296     115 -40.4736
     116 -40.3779     117 -40.8629     118 -40.6266     119 -40.7623     120 -40.6071
```

The point-charge model gives +0.216 eV for the images. Beyond 4.92 Å the 93 far atoms' potentials differ from the model's by +0.039 V, with a scatter of 0.281 V. So E_corr = 0.216 − (+1)(0.039) = +0.177 eV.

E_defect − E_perfect = −1343.8667 − (−1355.9388) = 12.072 eV.

With the second sampling of k the same atoms gave this.

```
   1 F= -.13438924E+04 E0= -.13438924E+04  d E =-.200632E-11  mag=    34.9994
```

There the difference is −1343.8924 − (−1355.9691) = 12.077 eV. The error bar is √(0.005² + 0.286² + 0.013²), which is rounded to 0.29 eV.

Against the pure elements, with E_F = 0, E_f = 12.072 + (0.177) + (−13.638) − (−5.951) + (+1)(−0.704) = 3.86 ± 0.29 eV. It becomes 3.86 + (−2.87) − (−1.25) = 2.24 eV when Rb-rich and 3.86 + (−3.96) − (−0.17) = 0.07 eV when Rb-poor.

##### Charge 0

VASP printed this energy after each step of the relaxation, in eV, and then these last iterations.

```
   1 F= -.13428293E+04 E0= -.13428270E+04  d E =-.459485E-02  mag=    36.0000
   1 F= -.13431076E+04 E0= -.13431059E+04  d E =-.134311E+04  mag=    36.0000
   2 F= -.13437678E+04 E0= -.13437658E+04  d E =-.134377E+04  mag=    36.0000
   3 F= -.13432833E+04 E0= -.13432833E+04  d E =-.134328E+04  mag=    36.0000
   4 F= -.13441646E+04 E0= -.13441630E+04  d E =-.134416E+04  mag=    35.9854
   5 F= -.13438831E+04 E0= -.13438827E+04  d E =-.134388E+04  mag=    35.9979
   6 F= -.13442994E+04 E0= -.13442994E+04  d E =-.134430E+04  mag=    36.0000
   1 F= -.13443021E+04 E0= -.13443021E+04  d E =-.106127E-13  mag=    36.0000
   1 F= -.13443020E+04 E0= -.13443020E+04  d E =-.681510E-16  mag=    35.9999
   1 F= -.13418064E+04 E0= -.13418021E+04  d E =-.866383E-02  mag=    35.0265
   1 F= -.13442780E+04 E0= -.13442738E+04  d E =-.829191E-02  mag=    36.0000
   1 F= -.13443852E+04 E0= -.13443852E+04  d E =-.728792E-16  mag=    36.0000

       N       E                     dE             d eps       ncg     rms          rms(c)
...
DAV:  14    -0.134438659993E+04    0.37894E-02   -0.66384E-03  2304   0.319E-01    0.933E-02
DAV:  15    -0.134438631482E+04    0.28511E-03   -0.53670E-03  2216   0.175E-01    0.102E-01
DAV:  16    -0.134438601230E+04    0.30253E-03   -0.35682E-04  1008   0.108E-01    0.872E-02
DAV:  17    -0.134438560939E+04    0.40291E-03   -0.36731E-04  1008   0.120E-01    0.646E-02
DAV:  18    -0.134438533215E+04    0.27724E-03   -0.14982E-03  1288   0.132E-01    0.518E-02
DAV:  19    -0.134438519623E+04    0.13592E-03   -0.53216E-04  1000   0.136E-01
   1 F= -.13443852E+04 E0= -.13443852E+04  d E =-.728792E-16  mag=    36.0000

  free  energy   TOTEN  =     -1344.38519623 eV
  energy  without entropy=    -1344.38519623  energy(sigma->0) =    -1344.38519623
```

It has 4 electrons more than the nominal charges would give. It started from PET-OMat's structure, with the bonds round one or two ions bent to hold the extra charge, slightly shaken. In 12 steps F fell by 1.56 eV, E0 ended at −1344.3852 eV, and the largest force ended at 0.677 eV/Å. The relaxation hadn't ended, with about 0.15 eV still to gain, so the energy is an upper bound. The cell's moment is 36.00 μB, against 36.00 without the defect. The last 4 of those steps, a run of their own, and the second sampling of k took 376 min of wall time on 16 CPU cores.

Its atoms are O 1 to 72, Cl 73 to 91, Rb 92 to 108 and Er 109 to 120. These are the relaxed atoms nearest to the defect, and any others that moved far, with the moments that VASP found in their spheres.

| Atom | From the defect (Å) | Offset x, y, z (Å) | Moved (Å) | Moment (μB) |
|---|---|---|---|---|
| Cl79 (the defect's) | 0.00 | 0.00 0.00 0.00 | 0.91 | 0.00 |
| O3 | 1.69 | −0.78 0.70 −1.33 | 0.20 | 0.00 |
| O63 | 3.05 | −0.81 −2.22 −1.93 | 0.12 | 0.00 |
| Er110 | 3.08 | 0.10 −0.59 −3.02 | 0.05 | 0.00 |
| Cl85 | 3.24 | 3.20 0.03 0.48 | 0.12 | 0.02 |
| Cl74 | 3.34 | −0.28 3.21 0.87 | 0.22 | 0.02 |
| Cl78 | 3.38 | −3.35 0.14 0.37 | 0.17 | 0.01 |
| O14 | 3.41 | 1.92 2.15 −1.82 | 0.05 | 0.00 |
| O50 | 3.42 | 2.13 −1.59 −2.15 | 0.06 | 0.00 |
| Er112 | 3.47 | −0.31 2.91 −1.86 | 0.16 | 0.00 |
| O8 | 3.65 | −1.65 0.94 3.12 | 0.12 | 0.85 |
| Er109 | 3.71 | −2.90 0.44 −2.26 | 0.13 | 0.00 |
| O13 | 3.71 | 1.48 1.45 −3.08 | 0.10 | 0.00 |
| Cl87 | 3.73 | 0.81 −3.56 0.76 | 0.10 | 0.02 |

VASP's levels round the last filled one were these, in eV.

```
 spin component 1
 k-point     1 :       0.2300    0.3530    0.4580
  band No.  band energies     occupation
    409      -1.1586      1.00000
    410      -1.0874      1.00000
    411      -0.9573      1.00000
    412      -0.9429      1.00000
    413      -0.8905      1.00000
    414      -0.7704      1.00000
    415      -0.3329      0.00000
    416      -0.3222      0.00000
    417      -0.3097      0.00000
    418      -0.2450      0.00000
    419      -0.2267      0.00000
    420      -0.2225      0.00000
 spin component 2
 k-point     1 :       0.2300    0.3530    0.4580
  band No.  band energies     occupation
    373      -1.1583      1.00000
    374      -1.0862      1.00000
    375      -0.9556      1.00000
    376      -0.9408      1.00000
    377      -0.8886      1.00000
    378      -0.7685      1.00000
    379      -0.5239      0.00000
    380      -0.4522      0.00000
    381      -0.4121      0.00000
    382      -0.3780      0.00000
    383      -0.3491      0.00000
    384      -0.3178      0.00000
```

The mean potential at the atoms differs from the perfect cell's so that +0.001 eV is added to each, and the perfect cell's highest filled level, −0.709 eV, is taken away. The shares are from VASP's projections on the atoms.

| Spin | Band | Level (eV) | Filling | Atoms spanned | Largest shares |
|---|---|---|---|---|---|
| up | 414 | −0.06 | 1.00 | 13.5 | O42 15%, O15 12%, O6 9% |
| up | 415 | 0.38 | 0.00 | 2.5 | O41 46%, O48 43%, O65 4% |
| down | 378 | −0.06 | 1.00 | 13.4 | O42 15%, O15 12%, O6 9% |
| down | 379 | 0.19 | 0.00 | 6.3 | O47 26%, O44 26%, O45 8% |

E_defect − E_perfect = −1344.3852 − (−1355.9388) = 11.554 eV.

With the second sampling of k the same atoms gave this.

```
   1 F= -.13444082E+04 E0= -.13444082E+04  d E =-.856197E-19  mag=    35.9992
```

There the difference is −1344.4082 − (−1355.9691) = 11.561 eV. The error bar is √(0.007² + 0.149²), which is rounded to 0.15 eV.

Against the pure elements, with E_F = 0, E_f = 11.554 + (−13.638) − (−5.951) = 3.87 ± 0.15 eV. It becomes 3.87 + (−2.87) − (−1.25) = 2.24 eV when Rb-rich and 3.87 + (−3.96) − (−0.17) = 0.08 eV when Rb-poor.

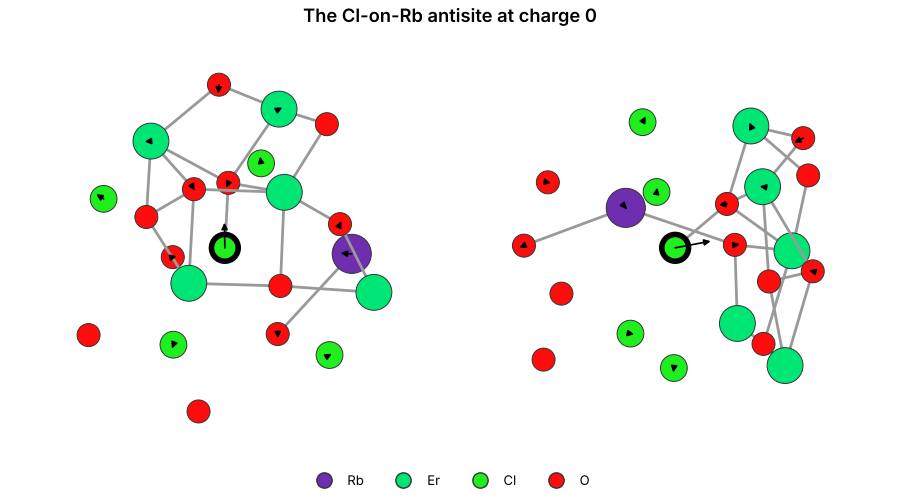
The relaxed atoms within 4.3 Å of the Cl-on-Rb antisite at charge 0, in two views. The defect's own atom has a thick black ring. An arrow starts at an atom's new place and shows the move that brought it there, at true scale, where that is over 0.1 Å.

##### Charge −1

VASP printed this energy after each step of the relaxation, in eV, and then these last iterations.

```
   1 F= -.13418744E+04 E0= -.13418694E+04  d E =-.100407E-01  mag=    37.0564
   1 F= -.13428933E+04 E0= -.13428887E+04  d E =-.134289E+04  mag=    37.0007
   2 F= -.13432247E+04 E0= -.13432205E+04  d E =-.134322E+04  mag=    37.0000
   3 F= -.13431278E+04 E0= -.13431232E+04  d E =-.134313E+04  mag=    36.6935
   4 F= -.13435894E+04 E0= -.13435852E+04  d E =-.134359E+04  mag=    36.8225
   5 F= -.13436346E+04 E0= -.13436290E+04  d E =-.134363E+04  mag=    36.1573
   6 F= -.13439291E+04 E0= -.13439243E+04  d E =-.134393E+04  mag=    35.1688
   7 F= -.13436065E+04 E0= -.13436026E+04  d E =-.134361E+04  mag=    35.0605
   8 F= -.13442796E+04 E0= -.13442759E+04  d E =-.134428E+04  mag=    35.0462
   9 F= -.13442208E+04 E0= -.13442173E+04  d E =-.134422E+04  mag=    35.0663
  10 F= -.13445128E+04 E0= -.13445093E+04  d E =-.134451E+04  mag=    35.0810
  11 F= -.13443276E+04 E0= -.13443249E+04  d E =-.134433E+04  mag=    35.0764
  12 F= -.13446752E+04 E0= -.13446726E+04  d E =-.134468E+04  mag=    35.0458
  13 F= -.13444231E+04 E0= -.13444209E+04  d E =-.134442E+04  mag=    35.0293
  14 F= -.13447584E+04 E0= -.13447559E+04  d E =-.134476E+04  mag=    35.0410
  15 F= -.13446266E+04 E0= -.13446250E+04  d E =-.134463E+04  mag=    35.0262
  16 F= -.13447768E+04 E0= -.13447748E+04  d E =-.134478E+04  mag=    35.0242
  17 F= -.13447428E+04 E0= -.13447414E+04  d E =-.134474E+04  mag=    35.0175
  18 F= -.13447900E+04 E0= -.13447884E+04  d E =-.134479E+04  mag=    35.0259
  19 F= -.13447858E+04 E0= -.13447847E+04  d E =-.134479E+04  mag=    35.0073
  20 F= -.13447993E+04 E0= -.13447982E+04  d E =-.134480E+04  mag=    35.0087
  21 F= -.13446577E+04 E0= -.13446568E+04  d E =-.134466E+04  mag=    35.0003
  22 F= -.13448059E+04 E0= -.13448049E+04  d E =-.134481E+04  mag=    35.0049
  23 F= -.13448002E+04 E0= -.13447995E+04  d E =-.134480E+04  mag=    35.0001
  24 F= -.13448157E+04 E0= -.13448151E+04  d E =-.134482E+04  mag=    35.0006
  25 F= -.13448098E+04 E0= -.13448093E+04  d E =-.134481E+04  mag=    35.0011
  26 F= -.13448237E+04 E0= -.13448231E+04  d E =-.134482E+04  mag=    35.0000
  27 F= -.13447905E+04 E0= -.13447901E+04  d E =-.134479E+04  mag=    35.0000
  28 F= -.13448388E+04 E0= -.13448384E+04  d E =-.134484E+04  mag=    35.0000
  29 F= -.13448247E+04 E0= -.13448244E+04  d E =-.134482E+04  mag=    35.0000
  30 F= -.13448398E+04 E0= -.13448395E+04  d E =-.134484E+04  mag=    35.0000
  31 F= -.13448149E+04 E0= -.13448146E+04  d E =-.134481E+04  mag=    35.0000
  32 F= -.13448435E+04 E0= -.13448432E+04  d E =-.134484E+04  mag=    35.0000
   1 F= -.13448458E+04 E0= -.13448455E+04  d E =-.580520E-03  mag=    35.0000

       N       E                     dE             d eps       ncg     rms          rms(c)
DAV:   1    -0.134484575812E+04   -0.13448E+04   -0.74188E-04   880   0.149E-01    0.926E-02
DAV:   2    -0.134484578788E+04   -0.29762E-04   -0.18941E-04   880   0.972E-02    0.101E-01
DAV:   3    -0.134484579417E+04   -0.62918E-05   -0.13823E-04   880   0.615E-02
   1 F= -.13448458E+04 E0= -.13448455E+04  d E =-.580520E-03  mag=    35.0000

  free  energy   TOTEN  =     -1344.84579417 eV
  energy  without entropy=    -1344.84521365  energy(sigma->0) =    -1344.84550391
```

It started from the perfect crystal's positions, with the bonds round one or two ions bent to hold the extra charge, slightly shaken. In 34 steps F fell by 2.97 eV, E0 ended at −1344.8455 eV, and the largest force ended at 0.138 eV/Å. The cell's moment is 35.00 μB, against 36.00 without the defect. The relaxation and the second sampling of k took 424 min of wall time on 16 CPU cores.

Its atoms are O 1 to 72, Cl 73 to 91, Rb 92 to 108 and Er 109 to 120. These are the relaxed atoms nearest to the defect, and any others that moved far, with the moments that VASP found in their spheres.

| Atom | From the defect (Å) | Offset x, y, z (Å) | Moved (Å) | Moment (μB) |
|---|---|---|---|---|
| Cl79 (the defect's) | 0.00 | 0.00 0.00 0.00 | 0.88 | 0.00 |
| O3 | 1.70 | −0.77 0.72 −1.33 | 0.22 | 0.00 |
| O63 | 3.03 | −0.80 −2.20 −1.92 | 0.10 | 0.00 |
| Er110 | 3.08 | 0.11 −0.58 −3.02 | 0.07 | 0.00 |
| Cl85 | 3.24 | 3.21 0.05 0.49 | 0.12 | 0.01 |
| Cl78 | 3.36 | −3.34 0.17 0.37 | 0.15 | 0.01 |
| Cl74 | 3.38 | −0.25 3.26 0.85 | 0.22 | 0.01 |
| O14 | 3.41 | 1.92 2.17 −1.80 | 0.09 | 0.00 |
| O50 | 3.41 | 2.13 −1.57 −2.15 | 0.07 | 0.00 |
| Er112 | 3.48 | −0.31 2.94 −1.83 | 0.19 | 0.00 |
| Cl87 | 3.68 | 0.83 −3.50 0.75 | 0.09 | 0.01 |
| O8 | 3.69 | −1.59 1.03 3.16 | 0.06 | 0.84 |
| Rb107 | 3.69 | −2.26 −2.87 0.56 | 0.28 | 0.00 |
| O13 | 3.70 | 1.48 1.46 −3.06 | 0.15 | 0.00 |

VASP's levels round the last filled one were these, in eV.

```
 spin component 1
 k-point     1 :       0.2300    0.3530    0.4580
  band No.  band energies     occupation
    409      -1.3285      1.00000
    410      -1.2397      1.00000
    411      -1.1280      1.00000
    412      -1.1066      1.00000
    413      -1.0256      1.00000
    414      -0.9133      1.00000
    415      -0.1976      0.00000
    416      -0.1627      0.00000
    417      -0.1330      0.00000
    418      -0.1146      0.00000
    419      -0.0746      0.00000
    420      -0.0525      0.00000
 spin component 2
 k-point     1 :       0.2300    0.3530    0.4580
  band No.  band energies     occupation
    374      -1.2399      1.00000
    375      -1.1276      1.00000
    376      -1.1060      1.00000
    377      -1.0250      1.00000
    378      -0.9125      1.00000
    379      -0.3056      0.99258
    380      -0.2366      0.00742
    381      -0.1837      0.00000
    382      -0.0917      0.00000
    383      -0.0810      0.00000
    384      -0.0649      0.00000
    385      -0.0500      0.00000
```

The mean potential at the atoms differs from the perfect cell's so that −0.054 eV is added to each, and the perfect cell's highest filled level, −0.709 eV, is taken away. The shares are from VASP's projections on the atoms.

| Spin | Band | Level (eV) | Filling | Atoms spanned | Largest shares |
|---|---|---|---|---|---|
| up | 414 | −0.26 | 1.00 | 12.9 | O42 15%, O39 15%, O66 8% |
| up | 415 | 0.46 | 0.00 | 2.1 | O17 50%, O24 46% |
| down | 379 | 0.35 | 0.99 | 25.3 | O28 6%, O57 6%, O52 6% |
| down | 380 | 0.42 | 0.01 | 21.9 | O4 7%, O23 7%, O21 7% |

The orbital that holds the electron, or part of it, spans 25.3 atoms and lies near the conduction band's edge, so the electron has gone to the band. From this start the defect doesn't localise that carrier, so this isn't counted as a charge state of its own. The carrier is taken as free, which leaves out any weaker binding.

##### Its transition levels

Its lowest states cross where E_F = (3.87 − (3.86))/1 = 0.01 eV, from +1 to 0.

#### The Cl-on-Er antisite, on site Er3

##### Charge +2

VASP printed this energy after each step of the relaxation, in eV, and then these last iterations.

```
   1 F= -.13117802E+04 E0= -.13117747E+04  d E =-.111925E-01  mag=    35.4842
   1 F= -.13131545E+04 E0= -.13131545E+04  d E =-.131315E+04  mag=    36.0000
   2 F= -.13144790E+04 E0= -.13144790E+04  d E =-.131448E+04  mag=    36.0000
   3 F= -.13149629E+04 E0= -.13149629E+04  d E =-.131496E+04  mag=    36.0000
   4 F= -.13152257E+04 E0= -.13152257E+04  d E =-.131523E+04  mag=    36.0000
   5 F= -.13152903E+04 E0= -.13152903E+04  d E =-.131529E+04  mag=    36.0000
   6 F= -.13155374E+04 E0= -.13155374E+04  d E =-.131554E+04  mag=    36.0000
   7 F= -.13153774E+04 E0= -.13153774E+04  d E =-.131538E+04  mag=    36.0000
   8 F= -.13156864E+04 E0= -.13156864E+04  d E =-.131569E+04  mag=    36.0000
   9 F= -.13156354E+04 E0= -.13156354E+04  d E =-.131564E+04  mag=    36.0000
  10 F= -.13157416E+04 E0= -.13157416E+04  d E =-.131574E+04  mag=    36.0000
  11 F= -.13157143E+04 E0= -.13157143E+04  d E =-.131571E+04  mag=    36.0000
  12 F= -.13157554E+04 E0= -.13157554E+04  d E =-.131576E+04  mag=    36.0000
  13 F= -.13157410E+04 E0= -.13157410E+04  d E =-.131574E+04  mag=    36.0000
  14 F= -.13157543E+04 E0= -.13157543E+04  d E =-.131575E+04  mag=    36.0000
  15 F= -.13157335E+04 E0= -.13157335E+04  d E =-.131573E+04  mag=    36.0000
  16 F= -.13157695E+04 E0= -.13157695E+04  d E =-.131577E+04  mag=    36.0000
  17 F= -.13157088E+04 E0= -.13157088E+04  d E =-.131571E+04  mag=    36.0000
  18 F= -.13157721E+04 E0= -.13157721E+04  d E =-.131577E+04  mag=    36.0000
  19 F= -.13157562E+04 E0= -.13157562E+04  d E =-.131576E+04  mag=    36.0000
  20 F= -.13157681E+04 E0= -.13157681E+04  d E =-.131577E+04  mag=    36.0000
  21 F= -.13157233E+04 E0= -.13157233E+04  d E =-.131572E+04  mag=    36.0000
  22 F= -.13157728E+04 E0= -.13157728E+04  d E =-.131577E+04  mag=    36.0000
  23 F= -.13157507E+04 E0= -.13157507E+04  d E =-.131575E+04  mag=    36.0000
   1 F= -.13157741E+04 E0= -.13157741E+04  d E =-.524784E-34  mag=    36.0000

       N       E                     dE             d eps       ncg     rms          rms(c)
DAV:   1    -0.131577399658E+04   -0.13158E+04   -0.79768E-04   904   0.208E-01    0.678E-02
DAV:   2    -0.131577403544E+04   -0.38859E-04   -0.44621E-04   896   0.130E-01    0.486E-02
DAV:   3    -0.131577406668E+04   -0.31246E-04   -0.33707E-04   896   0.126E-01
   1 F= -.13157741E+04 E0= -.13157741E+04  d E =-.524784E-34  mag=    36.0000

  free  energy   TOTEN  =     -1315.77406668 eV
  energy  without entropy=    -1315.77406668  energy(sigma->0) =    -1315.77406668
```

At this charge every ion could keep its nominal one. It started from the perfect crystal's positions, slightly shaken. In 25 steps F fell by 3.99 eV, E0 ended at −1315.7741 eV, and the largest force ended at 0.127 eV/Å. The cell's moment is 36.00 μB, against 36.00 without the defect. The relaxation and the second sampling of k took 259 min of wall time on 16 CPU cores.

Its atoms are O 1 to 72, Cl 73 to 91, Rb 92 to 109 and Er 110 to 120. These are the relaxed atoms nearest to the defect, and any others that moved far, with the moments that VASP found in their spheres.

| Atom | From the defect (Å) | Offset x, y, z (Å) | Moved (Å) | Moment (μB) |
|---|---|---|---|---|
| Cl79 (the defect's) | 0.00 | 0.00 0.00 0.00 | 0.69 | −0.22 |
| O15 | 1.62 | 0.76 0.45 1.36 | 0.26 | −0.04 |
| O18 | 1.64 | 0.80 −1.43 −0.10 | 0.13 | −0.18 |
| O6 | 1.93 | −0.16 1.88 −0.39 | 0.16 | −0.28 |
| O62 | 2.90 | −1.63 −1.71 1.68 | 0.22 | −0.01 |
| Cl75 | 3.02 | −0.61 −0.22 −2.95 | 0.24 | −0.03 |
| Er114 | 3.06 | 1.93 2.36 0.23 | 0.26 | 0.01 |
| O49 | 3.08 | −3.00 0.68 0.01 | 0.12 | 0.00 |
| Er112 | 3.15 | 2.57 −1.03 1.49 | 0.23 | 0.01 |
| O61 | 3.17 | −2.08 −2.36 0.39 | 0.22 | 0.00 |
| O50 | 3.33 | −2.74 1.34 1.34 | 0.23 | 0.01 |
| O1 | 3.38 | 3.34 0.53 −0.01 | 0.06 | 0.00 |
| Er113 | 3.52 | −1.12 3.13 1.15 | 0.16 | −0.03 |
| Er110 | 3.58 | −0.19 −3.35 1.23 | 0.22 | −0.01 |

VASP's levels round the last filled one were these, in eV.

```
 spin component 1
 k-point     1 :       0.2300    0.3530    0.4580
  band No.  band energies     occupation
    407      -1.6053      1.00000
    408      -1.5768      1.00000
    409      -1.4658      1.00000
    410      -1.3830      1.00000
    411      -1.3363      1.00000
    412      -1.1735      1.00000
    413      -0.5571      0.00000
    414       0.1515      0.00000
    415       0.1607      0.00000
    416       0.1965      0.00000
    417       0.2395      0.00000
    418       0.2480      0.00000
 spin component 2
 k-point     1 :       0.2300    0.3530    0.4580
  band No.  band energies     occupation
    371      -1.6073      1.00000
    372      -1.5689      1.00000
    373      -1.4551      1.00000
    374      -1.3683      1.00000
    375      -1.3332      1.00000
    376      -1.1933      1.00000
    377      -0.3805      0.00000
    378      -0.3201      0.00000
    379      -0.2904      0.00000
    380      -0.2687      0.00000
    381      -0.2385      0.00000
    382      -0.1713      0.00000
```

The mean potential at the atoms differs from the perfect cell's so that +0.103 eV is added to each, and the perfect cell's highest filled level, −0.709 eV, is taken away. The shares are from VASP's projections on the atoms.

| Spin | Band | Level (eV) | Filling | Atoms spanned | Largest shares |
|---|---|---|---|---|---|
| up | 412 | −0.36 | 1.00 | 4.1 | O61 34%, O62 34%, O51 5% |
| up | 413 | 0.26 | 0.00 | 5.7 | Cl79 26%, O6 25%, O18 19% |
| down | 376 | −0.38 | 1.00 | 4.3 | O61 34%, O62 34%, O51 5% |
| down | 377 | 0.43 | 0.00 | 3 | O23 42%, O20 38%, O7 5% |

VASP's potentials at the atoms were these, in eV.

```
       1 -80.2836       2 -80.2395       3 -77.9091       4 -82.9281       5 -82.8734
       6 -78.8784       7 -83.3337       8 -83.2408       9 -82.9502      10 -83.2331
      11 -83.2332      12 -82.9076      13 -80.2644      14 -80.4585      15 -80.5610
      16 -82.8777      17 -83.0961      18 -80.2119      19 -83.3613      20 -83.5730
      21 -82.8987      22 -83.3626      23 -83.5719      24 -83.1108      25 -80.1830
      26 -80.1299      27 -77.4518      28 -83.0205      29 -82.9204      30 -77.3746
      31 -83.1873      32 -83.2436      33 -83.0406      34 -83.3238      35 -83.2350
      36 -82.9528      37 -80.3022      38 -80.1548      39 -77.2034      40 -82.8918
      41 -83.1042      42 -77.2758      43 -83.2866      44 -83.5097      45 -82.9120
      46 -83.2927      47 -83.5045      48 -83.1185      49 -79.2646      50 -79.5137
      51 -77.2947      52 -83.0204      53 -82.9593      54 -77.4803      55 -83.2429
      56 -83.2211      57 -83.0411      58 -83.1798      59 -83.2124      60 -82.9895
      61 -79.6015      62 -79.5162      63 -78.1903      64 -82.9331      65 -83.0596
      66 -78.2432      67 -83.2900      68 -83.4413      69 -82.9505      70 -83.2949
      71 -83.4379      72 -83.0757      73 -97.1026      74 -98.6481      75 -97.4063
      76 -97.1189      77 -98.2362      78 -98.2639      79-103.9345      80 -97.0753
      81 -98.1227      82 -98.0637      83 -97.1933      84 -98.3112      85 -98.2189
      86 -97.0638      87 -98.1460      88 -98.1046      89 -97.1444      90 -98.0390
      91 -98.2296      92 -16.9865      93 -16.2723      94 -16.5667      95 -16.5958
      96 -17.1911      97 -16.4930      98 -16.8866      99 -16.4108     100 -16.5978
     101 -16.5893     102 -17.1090     103 -16.5186     104 -16.8166     105 -16.3505
     106 -16.5327     107 -16.4165     108 -17.0033     109 -16.4172     110 -41.0947
     111 -40.9106     112 -41.5340     113 -41.2183     114 -41.4296     115 -40.8442
     116 -40.6842     117 -40.8850     118 -40.6667     119 -40.8240     120 -40.6833
```

The point-charge model gives +0.865 eV for the images. Beyond 4.92 Å the 92 far atoms' potentials differ from the model's by +0.102 V, with a scatter of 0.305 V. So E_corr = 0.865 − (+2)(0.102) = +0.662 eV.

E_defect − E_perfect = −1315.7741 − (−1355.9388) = 40.165 eV.

With the second sampling of k the same atoms gave this.

```
   1 F= -.13157995E+04 E0= -.13157995E+04  d E =-.146447E-35  mag=    36.0000
```

There the difference is −1315.7994 − (−1355.9691) = 40.170 eV. The error bar is √(0.005² + 0.651² + 0.006²), which is rounded to 0.65 eV.

Against the pure elements, with E_F = 0, E_f = 40.165 + (0.662) + (−33.664) − (−5.951) + (+2)(−0.704) = 11.71 ± 0.65 eV. It becomes 11.71 + (−10.19) − (−1.25) = 2.76 eV when Rb-rich and 11.71 + (−10.19) − (−0.17) = 1.68 eV when Rb-poor.

##### Charge +1

VASP printed this energy after each step of the relaxation, in eV, and then these last iterations.

```
   1 F= -.13129709E+04 E0= -.13129709E+04  d E =-.779285E-11  mag=    37.0000
   1 F= -.13142682E+04 E0= -.13142680E+04  d E =-.131427E+04  mag=    37.0019
   2 F= -.13152756E+04 E0= -.13152756E+04  d E =-.131528E+04  mag=    36.9778
   1 F= -.13153755E+04 E0= -.13153755E+04  d E =-.168254E-09  mag=    37.0000
   1 F= -.13153709E+04 E0= -.13153709E+04  d E =-.154615E-11  mag=    37.0020
   1 F= -.13156787E+04 E0= -.13156787E+04  d E =-.921889E-07  mag=    37.0014
   1 F= -.13153347E+04 E0= -.13153347E+04  d E =-.121012E-03  mag=    34.9991
   1 F= -.13163760E+04 E0= -.13163756E+04  d E =-.784287E-03  mag=    31.0001
   1 F= -.13164413E+04 E0= -.13164412E+04  d E =-.168420E-03  mag=    31.0112
   1 F= -.13165484E+04 E0= -.13165484E+04  d E =-.838284E-20  mag=    31.0000
   1 F= -.13165379E+04 E0= -.13165379E+04  d E =-.697138E-12  mag=    30.9989
   1 F= -.13166264E+04 E0= -.13166264E+04  d E =-.433938E-21  mag=    30.9967
   1 F= -.13165871E+04 E0= -.13165871E+04  d E =-.232956E-15  mag=    31.0000
   1 F= -.13166546E+04 E0= -.13166546E+04  d E =-.132475E-20  mag=    30.9993
   1 F= -.13166287E+04 E0= -.13166287E+04  d E =-.397289E-15  mag=    31.0000
   1 F= -.13166637E+04 E0= -.13166637E+04  d E =-.932792E-23  mag=    30.9965
   1 F= -.13166578E+04 E0= -.13166578E+04  d E =-.112569E-18  mag=    30.9999
   1 F= -.13166661E+04 E0= -.13166661E+04  d E =-.522261E-21  mag=    31.0001

       N       E                     dE             d eps       ncg     rms          rms(c)
...
DAV:  11    -0.131667200557E+04    0.23696E-02   -0.37465E-03  2008   0.195E-01    0.137E-01
DAV:  12    -0.131666858146E+04    0.34241E-02   -0.20257E-03  1680   0.265E-01    0.111E-01
DAV:  13    -0.131666714199E+04    0.14395E-02   -0.48239E-03  2216   0.227E-01    0.997E-02
DAV:  14    -0.131666656350E+04    0.57849E-03   -0.25346E-03  1800   0.174E-01    0.750E-02
DAV:  15    -0.131666631318E+04    0.25032E-03   -0.78795E-04  1152   0.147E-01    0.473E-02
DAV:  16    -0.131666613246E+04    0.18071E-03   -0.73733E-04  1048   0.146E-01
   1 F= -.13166661E+04 E0= -.13166661E+04  d E =-.522261E-21  mag=    31.0001

  free  energy   TOTEN  =     -1316.66613246 eV
  energy  without entropy=    -1316.66613246  energy(sigma->0) =    -1316.66613246
```

It has 1 electron more than the nominal charges would give. It started from the perfect crystal's positions, with the bonds round one or two ions bent to hold the extra charge, slightly shaken. In 18 steps F fell by 3.70 eV, E0 ended at −1316.6661 eV, and the largest force ended at 0.092 eV/Å. The cell's moment is 31.00 μB, against 36.00 without the defect. The relaxation and the second sampling of k took 374 min of wall time on 16 CPU cores.

Its atoms are O 1 to 72, Cl 73 to 91, Rb 92 to 109 and Er 110 to 120. These are the relaxed atoms nearest to the defect, and any others that moved far, with the moments that VASP found in their spheres.

| Atom | From the defect (Å) | Offset x, y, z (Å) | Moved (Å) | Moment (μB) |
|---|---|---|---|---|
| Cl79 (the defect's) | 0.00 | 0.00 0.00 0.00 | 0.89 | 0.00 |
| O15 | 1.69 | 0.64 0.42 1.50 | 0.27 | 0.00 |
| O18 | 1.77 | 0.66 −1.63 0.20 | 0.10 | 0.00 |
| O6 | 1.94 | −0.38 1.90 −0.18 | 0.04 | 0.00 |
| Er114 | 2.86 | 1.70 2.26 0.41 | 0.22 | 0.00 |
| Cl75 | 3.04 | −0.80 −0.32 −2.91 | 0.35 | 0.00 |
| Er112 | 3.08 | 2.37 −1.09 1.64 | 0.17 | 0.00 |
| O62 | 3.11 | −1.91 −1.79 1.69 | 0.14 | −0.39 |
| O1 | 3.22 | 3.19 0.46 0.14 | 0.05 | 0.00 |
| O49 | 3.26 | −3.20 0.54 0.24 | 0.13 | 0.00 |
| O61 | 3.34 | −2.25 −2.40 0.53 | 0.16 | −0.37 |
| Rb95 | 3.37 | 2.30 −0.72 −2.35 | 0.17 | 0.00 |
| O50 | 3.48 | −2.87 1.21 1.55 | 0.20 | −0.01 |
| Er113 | 3.58 | −1.27 3.06 1.34 | 0.15 | 0.00 |

On the way, 2 of the magnetic ions' moments turned over, so this energy also has that change of spin order in it.

VASP's levels round the last filled one were these, in eV.

```
 spin component 1
 k-point     1 :       0.2300    0.3530    0.4580
  band No.  band energies     occupation
    405      -1.3657      1.00000
    406      -1.2934      1.00000
    407      -1.2361      1.00000
    408      -1.1396      1.00000
    409      -1.0268      1.00000
    410      -0.9748      1.00000
    411      -0.6138      0.00000
    412      -0.2767      0.00000
    413      -0.1946      0.00000
    414      -0.0818      0.00000
    415      -0.0602      0.00000
    416      -0.0239      0.00000
 spin component 2
 k-point     1 :       0.2300    0.3530    0.4580
  band No.  band energies     occupation
    374      -1.3841      1.00000
    375      -1.3000      1.00000
    376      -1.2389      1.00000
    377      -1.1469      1.00000
    378      -1.0456      1.00000
    379      -0.9808      1.00000
    380      -0.4846      0.00000
    381      -0.4503      0.00000
    382      -0.4253      0.00000
    383      -0.3886      0.00000
    384      -0.3692      0.00000
    385      -0.3313      0.00000
```

The mean potential at the atoms differs from the perfect cell's so that +0.081 eV is added to each, and the perfect cell's highest filled level, −0.709 eV, is taken away. The shares are from VASP's projections on the atoms.

| Spin | Band | Level (eV) | Filling | Atoms spanned | Largest shares |
|---|---|---|---|---|---|
| up | 410 | −0.18 | 1.00 | 7.6 | O63 21%, O49 19%, O50 18% |
| up | 411 | 0.18 | 0.00 | 2.8 | O62 43%, O61 40%, Er118 4% |
| down | 379 | −0.19 | 1.00 | 7.8 | O63 21%, O49 18%, O50 17% |
| down | 380 | 0.31 | 0.00 | 3.2 | O47 41%, O44 38%, O31 4% |

VASP's potentials at the atoms were these, in eV.

```
       1 -79.9389       2 -79.9057       3 -77.4546       4 -83.1282       5 -83.1316
       6 -77.8460       7 -83.4987       8 -83.3397       9 -83.1524      10 -83.3569
      11 -83.3283      12 -83.1621      13 -80.0539      14 -80.1552      15 -79.7678
      16 -83.1137      17 -83.3073      18 -78.7371      19 -83.4735      20 -83.6487
      21 -83.1333      22 -83.4763      23 -83.6447      24 -83.3228      25 -79.8185
      26 -79.7844      27 -77.2359      28 -83.2438      29 -83.1359      30 -77.1759
      31 -83.3861      32 -83.3662      33 -83.2581      34 -83.4861      35 -83.3562
      36 -83.1698      37 -79.9459      38 -79.8627      39 -77.1008      40 -83.1132
      41 -83.3366      42 -76.9720      43 -83.4406      44 -83.6754      45 -83.1323
      46 -83.4405      47 -83.6615      48 -83.3530      49 -79.0963      50 -79.2471
      51 -77.1860      52 -83.2481      53 -83.1856      54 -77.1592      55 -83.3702
      56 -83.3196      57 -83.2690      58 -83.3752      59 -83.3111      60 -83.2087
      61 -81.4635      62 -81.4689      63 -76.9437      64 -83.1504      65 -83.2744
      66 -76.9516      67 -83.3356      68 -83.6096      69 -83.1686      70 -83.3431
      71 -83.5980      72 -83.2905      73 -97.2690      74 -98.4227      75 -97.2866
      76 -97.2637      77 -98.0476      78 -98.2091      79-102.3787      80 -97.2477
      81 -98.0824      82 -97.9406      83 -97.3363      84 -98.2204      85 -98.1094
      86 -97.2094      87 -98.0265      88 -97.8470      89 -97.2849      90 -98.0031
      91 -98.0436      92 -16.7917      93 -16.2385      94 -16.7334      95 -16.5688
      96 -17.1382      97 -16.6413      98 -16.8014      99 -16.2969     100 -16.7665
     101 -16.5173     102 -17.0627     103 -16.6627     104 -16.7327     105 -16.3085
     106 -16.6957     107 -16.3763     108 -16.9308     109 -16.5136     110 -40.9065
     111 -40.4787     112 -41.0258     113 -40.7773     114 -41.0670     115 -40.5339
     116 -40.4665     117 -40.5747     118 -40.5511     119 -40.3296     120 -40.3792
```

The point-charge model gives +0.216 eV for the images. Beyond 4.92 Å the 92 far atoms' potentials differ from the model's by +0.036 V, with a scatter of 0.178 V. So E_corr = 0.216 − (+1)(0.036) = +0.180 eV.

E_defect − E_perfect = −1316.6661 − (−1355.9388) = 39.273 eV.

With the second sampling of k the same atoms gave this.

```
   1 F= -.13166937E+04 E0= -.13166937E+04  d E =-.108029E-24  mag=    31.0000
```

There the difference is −1316.6937 − (−1355.9691) = 39.275 eV. The error bar is √(0.003² + 0.187² + 0.015²), which is rounded to 0.19 eV.

Against the pure elements, with E_F = 0, E_f = 39.273 + (0.180) + (−33.664) − (−5.951) + (+1)(−0.704) = 11.04 ± 0.19 eV. It becomes 11.04 + (−10.19) − (−1.25) = 2.10 eV when Rb-rich and 11.04 + (−10.19) − (−0.17) = 1.01 eV when Rb-poor.

##### Charge 0

VASP printed this energy after each step of the relaxation, in eV, and then these last iterations.

```
   1 F= -.13168427E+04 E0= -.13168427E+04  d E =-.683416E-04  mag=    35.6832
   1 F= -.13165238E+04 E0= -.13165210E+04  d E =-.131652E+04  mag=    35.7787
   2 F= -.13170705E+04 E0= -.13170689E+04  d E =-.131707E+04  mag=    35.9924
   3 F= -.13164221E+04 E0= -.13164216E+04  d E =-.131642E+04  mag=    35.9992
   4 F= -.13171714E+04 E0= -.13171696E+04  d E =-.131717E+04  mag=    36.0000
   5 F= -.13166874E+04 E0= -.13166860E+04  d E =-.131669E+04  mag=    36.0000
   6 F= -.13171095E+04 E0= -.13171086E+04  d E =-.131711E+04  mag=    35.9999
   7 F= -.13171957E+04 E0= -.13171942E+04  d E =-.131720E+04  mag=    36.0000
   8 F= -.13171565E+04 E0= -.13171549E+04  d E =-.131716E+04  mag=    36.0000
   9 F= -.13172230E+04 E0= -.13172212E+04  d E =-.131722E+04  mag=    36.0000
  10 F= -.13172220E+04 E0= -.13172203E+04  d E =-.131722E+04  mag=    36.0000
  11 F= -.13172201E+04 E0= -.13172188E+04  d E =-.131722E+04  mag=    36.0000
  12 F= -.13154005E+04 E0= -.13153960E+04  d E =-.131540E+04  mag=    36.0000
   1 F= -.13172356E+04 E0= -.13172351E+04  d E =-.101528E-02  mag=    35.9997

       N       E                     dE             d eps       ncg     rms          rms(c)
DAV:   1    -0.131723556814E+04   -0.13172E+04   -0.72562E-03  1256   0.309E-01    0.243E-01
DAV:   2    -0.131723563022E+04   -0.62073E-04   -0.93034E-04   928   0.223E-01    0.241E-01
DAV:   3    -0.131723564666E+04   -0.16446E-04   -0.67000E-04   928   0.175E-01
   1 F= -.13172356E+04 E0= -.13172351E+04  d E =-.101528E-02  mag=    35.9997

  free  energy   TOTEN  =     -1317.23564666 eV
  energy  without entropy=    -1317.23463138  energy(sigma->0) =    -1317.23513902
```

It started from PET-OMat's structure, with the bonds round one or two ions bent to hold the extra charge, slightly shaken. In 14 steps F fell by 0.39 eV, E0 ended at −1317.2351 eV, and the largest force ended at 0.406 eV/Å. The relaxation hadn't ended, with about 0.11 eV still to gain, so the energy is an upper bound. The cell's moment is 36.00 μB, against 36.00 without the defect. The relaxation took 450 min of wall time on 16 CPU cores.

Its atoms are O 1 to 72, Cl 73 to 91, Rb 92 to 109 and Er 110 to 120. These are the relaxed atoms nearest to the defect, and any others that moved far, with the moments that VASP found in their spheres.

| Atom | From the defect (Å) | Offset x, y, z (Å) | Moved (Å) | Moment (μB) |
|---|---|---|---|---|
| Cl79 (the defect's) | 0.00 | 0.00 0.00 0.00 | 0.93 | 0.00 |
| O15 | 1.69 | 0.64 0.44 1.50 | 0.28 | 0.00 |
| O18 | 1.74 | 0.66 −1.60 0.16 | 0.07 | 0.00 |
| O6 | 1.99 | −0.38 1.94 −0.18 | 0.05 | 0.00 |
| Er114 | 2.86 | 1.67 2.28 0.42 | 0.26 | 0.00 |
| Cl75 | 3.07 | −0.78 −0.24 −2.96 | 0.45 | 0.00 |
| Er112 | 3.08 | 2.36 −1.10 1.65 | 0.19 | 0.00 |
| O1 | 3.21 | 3.17 0.48 0.15 | 0.02 | 0.00 |
| O49 | 3.25 | −3.18 0.62 0.27 | 0.17 | 0.00 |
| O62 | 3.26 | −1.98 −1.87 1.78 | 0.23 | 0.01 |
| Rb95 | 3.35 | 2.30 −0.71 −2.32 | 0.18 | 0.00 |
| O61 | 3.43 | −2.32 −2.48 0.46 | 0.16 | 0.01 |
| O50 | 3.53 | −2.88 1.27 1.60 | 0.22 | 0.00 |
| Er113 | 3.60 | −1.31 3.07 1.34 | 0.12 | 0.00 |
| Rb107 | 4.37 | −3.77 −0.75 −2.08 | 0.33 | 0.00 |

VASP's levels round the last filled one were these, in eV.

```
 spin component 1
 k-point     1 :       0.2300    0.3530    0.4580
  band No.  band energies     occupation
    408      -1.0537      1.00000
    409      -0.9840      1.00000
    410      -0.9271      1.00000
    411      -0.7983      1.00000
    412      -0.7030      1.00000
    413      -0.6611      0.99999
    414      -0.3666      0.00000
    415      -0.3316      0.00000
    416      -0.2859      0.00000
    417      -0.2728      0.00000
    418      -0.2372      0.00000
    419      -0.1911      0.00000
 spin component 2
 k-point     1 :       0.2300    0.3530    0.4580
  band No.  band energies     occupation
    372      -1.0434      1.00000
    373      -0.9755      1.00000
    374      -0.9127      1.00000
    375      -0.7866      1.00000
    376      -0.6484      0.99951
    377      -0.6331      0.98658
    378      -0.5706      0.01391
    379      -0.5437      0.00002
    380      -0.5181      0.00000
    381      -0.4653      0.00000
    382      -0.4420      0.00000
    383      -0.4206      0.00000
```

The mean potential at the atoms differs from the perfect cell's so that +0.034 eV is added to each, and the perfect cell's highest filled level, −0.709 eV, is taken away. The shares are from VASP's projections on the atoms.

| Spin | Band | Level (eV) | Filling | Atoms spanned | Largest shares |
|---|---|---|---|---|---|
| up | 413 | 0.08 | 1.00 | 6.6 | O49 24%, O50 20%, O63 20% |
| up | 414 | 0.38 | 0.00 | 2.1 | O41 50%, O48 47% |
| down | 377 | 0.11 | 0.99 | 5.8 | O62 29%, O61 27%, O49 7% |
| down | 378 | 0.17 | 0.01 | 9.2 | O47 21%, O44 20%, O23 8% |

The orbital that holds the electron, or part of it, spans 5.8 atoms and lies near the conduction band's edge, so the electron has gone to the band. From this start the defect doesn't localise that carrier, so this isn't counted as a charge state of its own. The carrier is taken as free, which leaves out any weaker binding.

##### Its transition levels

Of these states, that at +1 is lowest for every Fermi level in the gap.

#### The Cl-on-O antisite, on site O15

##### Charge +1

VASP printed this energy after each step of the relaxation, in eV, and then these last iterations.

```
   1 F= -.13513273E+04 E0= -.13513273E+04  d E =-.668609E-17  mag=    35.9999
   1 F= -.13554202E+04 E0= -.13554202E+04  d E =-.135542E+04  mag=    35.9957
   2 F= -.13558718E+04 E0= -.13558718E+04  d E =-.135587E+04  mag=    36.0008
   3 F= -.13560160E+04 E0= -.13560160E+04  d E =-.135602E+04  mag=    35.9989
   4 F= -.13560933E+04 E0= -.13560933E+04  d E =-.135609E+04  mag=    36.0000
   5 F= -.13561069E+04 E0= -.13561069E+04  d E =-.135611E+04  mag=    35.9997
   6 F= -.13561637E+04 E0= -.13561637E+04  d E =-.135616E+04  mag=    36.0005
   7 F= -.13561588E+04 E0= -.13561588E+04  d E =-.135616E+04  mag=    36.0001
   8 F= -.13561998E+04 E0= -.13561998E+04  d E =-.135620E+04  mag=    35.9997
   9 F= -.13561866E+04 E0= -.13561866E+04  d E =-.135619E+04  mag=    36.0002
  10 F= -.13562180E+04 E0= -.13562180E+04  d E =-.135622E+04  mag=    36.0008
  11 F= -.13562106E+04 E0= -.13562106E+04  d E =-.135621E+04  mag=    35.9997
  12 F= -.13562372E+04 E0= -.13562372E+04  d E =-.135624E+04  mag=    35.9998
  13 F= -.13562270E+04 E0= -.13562270E+04  d E =-.135623E+04  mag=    36.0001
  14 F= -.13562460E+04 E0= -.13562460E+04  d E =-.135625E+04  mag=    36.0000
  15 F= -.13562380E+04 E0= -.13562380E+04  d E =-.135624E+04  mag=    36.0001
  16 F= -.13562515E+04 E0= -.13562515E+04  d E =-.135625E+04  mag=    36.0006
  17 F= -.13562450E+04 E0= -.13562450E+04  d E =-.135625E+04  mag=    36.0004
  18 F= -.13562547E+04 E0= -.13562547E+04  d E =-.135625E+04  mag=    35.9998
  19 F= -.13562438E+04 E0= -.13562438E+04  d E =-.135624E+04  mag=    36.0000
  20 F= -.13562574E+04 E0= -.13562574E+04  d E =-.135626E+04  mag=    36.0002
  21 F= -.13562528E+04 E0= -.13562528E+04  d E =-.135625E+04  mag=    35.9997
  22 F= -.13562599E+04 E0= -.13562599E+04  d E =-.135626E+04  mag=    35.9998
  23 F= -.13562570E+04 E0= -.13562570E+04  d E =-.135626E+04  mag=    36.0003
  24 F= -.13562610E+04 E0= -.13562610E+04  d E =-.135626E+04  mag=    36.0002
  25 F= -.13562580E+04 E0= -.13562580E+04  d E =-.135626E+04  mag=    35.9996
  26 F= -.13562633E+04 E0= -.13562633E+04  d E =-.135626E+04  mag=    36.0000
  27 F= -.13562599E+04 E0= -.13562599E+04  d E =-.135626E+04  mag=    35.9997
   1 F= -.13562602E+04 E0= -.13562602E+04  d E =-.604514E-12  mag=    36.0000

       N       E                     dE             d eps       ncg     rms          rms(c)
DAV:   1    -0.135626019781E+04   -0.13563E+04   -0.26463E-04  1032   0.923E-02    0.609E-02
DAV:   2    -0.135626017833E+04    0.19473E-04   -0.11547E-04   880   0.870E-02    0.315E-02
DAV:   3    -0.135626016873E+04    0.96038E-05   -0.67849E-05   880   0.476E-02    0.271E-02
DAV:   4    -0.135626016825E+04    0.47443E-06   -0.50891E-05   880   0.566E-02
   1 F= -.13562602E+04 E0= -.13562602E+04  d E =-.604514E-12  mag=    36.0000

  free  energy   TOTEN  =     -1356.26016825 eV
  energy  without entropy=    -1356.26016825  energy(sigma->0) =    -1356.26016825
```

It started from the perfect crystal's positions, slightly shaken. In 29 steps F fell by 4.93 eV, E0 ended at −1356.2602 eV, and the largest force ended at 0.089 eV/Å. The cell's moment is 36.00 μB, against 36.00 without the defect. The relaxation and the second sampling of k took 202 min of wall time on 16 CPU cores.

Its atoms are O 1 to 71, Cl 72 to 90, Rb 91 to 108 and Er 109 to 120. These are the relaxed atoms nearest to the defect, and any others that moved far, with the moments that VASP found in their spheres.

| Atom | From the defect (Å) | Offset x, y, z (Å) | Moved (Å) | Moment (μB) |
|---|---|---|---|---|
| Cl72 (the defect's) | 0.00 | 0.00 0.00 0.00 | 0.79 | 0.00 |
| Er112 | 2.68 | 2.01 −1.60 −0.76 | 0.18 | 0.00 |
| Er111 | 2.76 | −1.31 −0.68 −2.33 | 0.21 | 0.00 |
| O6 | 2.95 | −0.57 1.32 −2.57 | 0.20 | 0.00 |
| O17 | 2.97 | 0.38 −1.97 −2.19 | 0.22 | 0.00 |
| O26 | 2.99 | 0.51 2.91 −0.47 | 0.13 | 0.00 |
| Rb95 | 3.04 | −1.29 −1.25 2.45 | 0.89 | 0.01 |
| Er114 | 3.08 | 1.42 1.82 −2.04 | 0.27 | 0.00 |
| Rb97 | 3.19 | 1.23 2.06 2.11 | 0.22 | 0.00 |
| O61 | 3.20 | −2.20 −2.17 −0.84 | 0.10 | 0.00 |
| Cl74 | 3.24 | 2.11 −1.36 2.04 | 0.16 | 0.02 |
| Er113 | 3.26 | −1.52 2.65 −1.15 | 0.11 | 0.00 |
| O49 | 3.31 | −3.04 0.63 −1.15 | 0.16 | 0.00 |
| O2 | 3.41 | 3.19 0.72 −0.97 | 0.11 | 0.00 |
| O19 | 4.61 | 0.17 0.23 4.60 | 0.41 | 0.81 |
| O69 | 6.07 | −2.53 −2.57 4.88 | 0.44 | 0.81 |
| O66 | 6.99 | −3.26 −2.17 5.78 | 0.40 | 0.85 |

VASP's levels round the last filled one were these, in eV.

```
 spin component 1
 k-point     1 :       0.2300    0.3530    0.4580
  band No.  band energies     occupation
    409      -1.3308      1.00000
    410      -1.2050      1.00000
    411      -1.0819      1.00000
    412      -1.0400      1.00000
    413      -0.9589      1.00000
    414      -0.8131      1.00000
    415      -0.1994      0.00000
    416      -0.1179      0.00000
    417      -0.0774      0.00000
    418      -0.0612      0.00000
    419       0.0182      0.00000
    420       0.0258      0.00000
 spin component 2
 k-point     1 :       0.2300    0.3530    0.4580
  band No.  band energies     occupation
    373      -1.3295      1.00000
    374      -1.2029      1.00000
    375      -1.0807      1.00000
    376      -1.0385      1.00000
    377      -0.9568      1.00000
    378      -0.8109      1.00000
    379      -0.6082      0.00000
    380      -0.5039      0.00000
    381      -0.4957      0.00000
    382      -0.4080      0.00000
    383      -0.3865      0.00000
    384      -0.3838      0.00000
```

The mean potential at the atoms differs from the perfect cell's so that −0.025 eV is added to each, and the perfect cell's highest filled level, −0.709 eV, is taken away. The shares are from VASP's projections on the atoms.

| Spin | Band | Level (eV) | Filling | Atoms spanned | Largest shares |
|---|---|---|---|---|---|
| up | 414 | −0.13 | 1.00 | 8.6 | O65 22%, O62 19%, O29 10% |
| up | 415 | 0.49 | 0.00 | 2.1 | O16 50%, O23 47% |
| down | 378 | −0.13 | 1.00 | 8.6 | O65 22%, O62 19%, O29 10% |
| down | 379 | 0.08 | 0.00 | 3 | O22 42%, O19 39%, O66 3% |

VASP's potentials at the atoms were these, in eV.

```
       1 -79.8390       2 -79.7404       3 -77.1985       4 -83.3198       5 -83.2287
       6 -77.3547       7 -83.3029       8 -83.4556       9 -83.3366      10 -83.4866
      11 -83.4467      12 -83.2617      13 -79.7480      14 -79.8654      15 -83.1803
      16 -83.4570      17 -77.0495      18 -83.2187      19 -83.7679      20 -83.2072
      21 -83.2357      22 -83.7609      23 -83.4669      24 -79.6529      25 -79.5690
      26 -77.0769      27 -83.3142      28 -83.1726      29 -76.9840      30 -83.3328
      31 -83.2970      32 -83.3345      33 -83.2889      34 -83.2808      35 -83.2072
      36 -79.8203      37 -79.7472      38 -76.8200      39 -83.1528      40 -83.3124
      41 -76.9041      42 -83.3383      43 -83.5587      44 -83.1741      45 -83.3445
      46 -83.5494      47 -83.3283      48 -79.8282      49 -79.7149      50 -77.0170
      51 -83.2768      52 -83.1452      53 -77.0144      54 -83.5022      55 -83.2680
      56 -83.2955      57 -83.3236      58 -83.2541      59 -83.1808      60 -79.6134
      61 -79.5959      62 -76.7725      63 -83.1561      64 -83.3218      65 -76.7248
      66 -83.6550      67 -83.6067      68 -83.1938      69 -83.6470      70 -83.5977
      71 -83.3385      72 -98.5605      73 -97.3191      74 -97.8052      75 -98.0997
      76 -97.3969      77 -97.9287      78 -97.9825      79 -97.3305      80 -97.8753
      81 -97.8765      82 -97.3864      83 -98.2163      84 -97.7246      85 -97.3470
      86 -97.8683      87 -97.8563      88 -97.4041      89 -97.9300      90 -97.8022
      91 -16.5135      92 -16.3011      93 -16.7783      94 -16.4576      95 -17.0816
      96 -16.7290      97 -16.5361      98 -16.4139      99 -16.7571     100 -16.4729
     101 -16.7440     102 -16.7263     103 -16.5107     104 -16.2857     105 -16.8022
     106 -16.4275     107 -16.7734     108 -16.7620     109 -40.5558     110 -40.4318
     111 -40.6098     112 -40.7957     113 -40.7110     114 -40.9607     115 -40.3664
     116 -40.2691     117 -40.3608     118 -40.4571     119 -40.2425     120 -40.1754
```

The point-charge model gives +0.216 eV for the images. Beyond 4.92 Å the 95 far atoms' potentials differ from the model's by −0.012 V, with a scatter of 0.089 V. So E_corr = 0.216 − (+1)(−0.012) = +0.229 eV.

E_defect − E_perfect = −1356.2602 − (−1355.9388) = −0.321 eV.

With the second sampling of k the same atoms gave this.

```
   1 F= -.13562811E+04 E0= -.13562811E+04  d E =-.390724E-12  mag=    35.9994
```

There the difference is −1356.2811 − (−1355.9691) = −0.312 eV. The error bar is √(0.009² + 0.106² + 0.009²), which is rounded to 0.11 eV.

Against the pure elements, with E_F = 0, E_f = −0.321 + (0.229) − (−5.951) + (−5.676) + (+1)(−0.704) = −0.52 ± 0.11 eV. It becomes −0.52 − (−1.25) + (0.08) = 0.81 eV when Rb-rich and −0.52 − (−0.17) + (0.08) = −0.27 eV when Rb-poor.

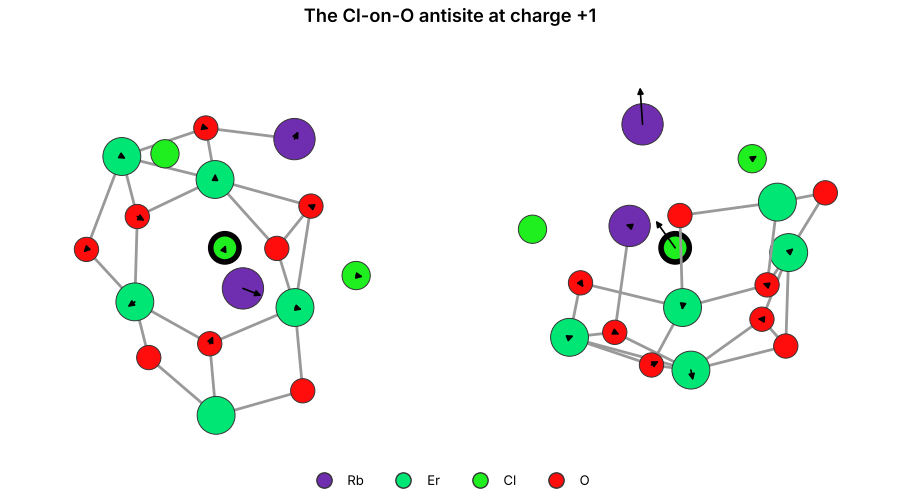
The relaxed atoms within 4.0 Å of the Cl-on-O antisite at charge +1, in two views. The defect's own atom has a thick black ring. An arrow starts at an atom's new place and shows the move that brought it there, at true scale, where that is over 0.1 Å.

##### Charge 0

VASP printed this energy after each step of the relaxation, in eV, and then these last iterations.

```
   1 F= -.13559519E+04 E0= -.13559486E+04  d E =-.656578E-02  mag=    35.0000
   1 F= -.13556179E+04 E0= -.13556151E+04  d E =-.135562E+04  mag=    34.9987
   2 F= -.13563041E+04 E0= -.13563016E+04  d E =-.135630E+04  mag=    35.0024
   3 F= -.13562974E+04 E0= -.13562974E+04  d E =-.135630E+04  mag=    34.9626
   1 F= -.13563395E+04 E0= -.13563388E+04  d E =-.133940E-02  mag=    35.0000
   1 F= -.13561682E+04 E0= -.13561674E+04  d E =-.147757E-02  mag=    35.0000
   1 F= -.13565565E+04 E0= -.13565557E+04  d E =-.156914E-02  mag=    34.9999
   1 F= -.13564363E+04 E0= -.13564359E+04  d E =-.938605E-03  mag=    35.0001
   1 F= -.13566045E+04 E0= -.13566038E+04  d E =-.144751E-02  mag=    35.0000
   1 F= -.13566034E+04 E0= -.13566028E+04  d E =-.124545E-02  mag=    35.0000
   1 F= -.13563315E+04 E0= -.13563310E+04  d E =-.135633E+04  mag=    35.0000
   2 F= -.13566344E+04 E0= -.13566340E+04  d E =-.135663E+04  mag=    35.0000
   3 F= -.13566275E+04 E0= -.13566272E+04  d E =-.135663E+04  mag=    35.0000
   4 F= -.13566585E+04 E0= -.13566583E+04  d E =-.135666E+04  mag=    35.0000
   5 F= -.13566521E+04 E0= -.13566520E+04  d E =-.135665E+04  mag=    35.0000
   6 F= -.13566849E+04 E0= -.13566848E+04  d E =-.135668E+04  mag=    35.0000
   7 F= -.13566785E+04 E0= -.13566784E+04  d E =-.135668E+04  mag=    35.0000
   8 F= -.13567095E+04 E0= -.13567095E+04  d E =-.135671E+04  mag=    35.0000
   9 F= -.13566955E+04 E0= -.13566955E+04  d E =-.135670E+04  mag=    35.0000
  10 F= -.13567260E+04 E0= -.13567260E+04  d E =-.135673E+04  mag=    35.0000
  11 F= -.13567149E+04 E0= -.13567149E+04  d E =-.135671E+04  mag=    35.0000
  12 F= -.13567346E+04 E0= -.13567346E+04  d E =-.135673E+04  mag=    35.0000
  13 F= -.13567295E+04 E0= -.13567295E+04  d E =-.135673E+04  mag=    35.0000
  14 F= -.13567414E+04 E0= -.13567414E+04  d E =-.135674E+04  mag=    35.0000
  15 F= -.13567299E+04 E0= -.13567299E+04  d E =-.135673E+04  mag=    35.0000
  16 F= -.13567478E+04 E0= -.13567478E+04  d E =-.135675E+04  mag=    35.0000
  17 F= -.13567419E+04 E0= -.13567419E+04  d E =-.135674E+04  mag=    35.0000
  18 F= -.13567552E+04 E0= -.13567552E+04  d E =-.135676E+04  mag=    35.0000
  19 F= -.13567461E+04 E0= -.13567461E+04  d E =-.135675E+04  mag=    35.0000
  20 F= -.13567604E+04 E0= -.13567604E+04  d E =-.135676E+04  mag=    35.0000
  21 F= -.13567570E+04 E0= -.13567570E+04  d E =-.135676E+04  mag=    35.0000
  22 F= -.13567649E+04 E0= -.13567649E+04  d E =-.135676E+04  mag=    35.0000
  23 F= -.13567605E+04 E0= -.13567605E+04  d E =-.135676E+04  mag=    35.0000
  24 F= -.13567691E+04 E0= -.13567690E+04  d E =-.135677E+04  mag=    35.0000
  25 F= -.13567651E+04 E0= -.13567651E+04  d E =-.135677E+04  mag=    35.0000
  26 F= -.13567749E+04 E0= -.13567749E+04  d E =-.135677E+04  mag=    35.0000
  27 F= -.13567712E+04 E0= -.13567711E+04  d E =-.135677E+04  mag=    35.0000
  28 F= -.13567798E+04 E0= -.13567798E+04  d E =-.135678E+04  mag=    35.0000
  29 F= -.13567751E+04 E0= -.13567751E+04  d E =-.135678E+04  mag=    35.0000
  30 F= -.13567841E+04 E0= -.13567841E+04  d E =-.135678E+04  mag=    35.0000
  31 F= -.13567782E+04 E0= -.13567782E+04  d E =-.135678E+04  mag=    35.0000
  32 F= -.13567882E+04 E0= -.13567882E+04  d E =-.135679E+04  mag=    35.0000
  33 F= -.13567862E+04 E0= -.13567862E+04  d E =-.135679E+04  mag=    35.0000
  34 F= -.13567914E+04 E0= -.13567914E+04  d E =-.135679E+04  mag=    35.0000
  35 F= -.13567885E+04 E0= -.13567885E+04  d E =-.135679E+04  mag=    35.0000
  36 F= -.13567945E+04 E0= -.13567945E+04  d E =-.135679E+04  mag=    35.0000
  37 F= -.13567950E+04 E0= -.13567950E+04  d E =-.135679E+04  mag=    35.0000
  38 F= -.13567990E+04 E0= -.13567990E+04  d E =-.135680E+04  mag=    35.0000
  39 F= -.13567972E+04 E0= -.13567972E+04  d E =-.135680E+04  mag=    35.0000
  40 F= -.13568026E+04 E0= -.13568026E+04  d E =-.135680E+04  mag=    35.0000
  41 F= -.13568003E+04 E0= -.13568003E+04  d E =-.135680E+04  mag=    35.0000
  42 F= -.13568073E+04 E0= -.13568073E+04  d E =-.135681E+04  mag=    35.0000
  43 F= -.13568050E+04 E0= -.13568050E+04  d E =-.135681E+04  mag=    35.0000
  44 F= -.13568104E+04 E0= -.13568104E+04  d E =-.135681E+04  mag=    35.0000
  45 F= -.13568069E+04 E0= -.13568069E+04  d E =-.135681E+04  mag=    35.0000
  46 F= -.13568117E+04 E0= -.13568117E+04  d E =-.135681E+04  mag=    35.0000
   1 F= -.13568116E+04 E0= -.13568116E+04  d E =-.473931E-05  mag=    35.0000

       N       E                     dE             d eps       ncg     rms          rms(c)
...
DAV:   8    -0.135681351822E+04    0.56374E-02   -0.44321E-02  2632   0.416E-01    0.522E-01
DAV:   9    -0.135681680793E+04   -0.32897E-02   -0.43754E-02  2368   0.321E-01    0.113E+00
DAV:  10    -0.135680896997E+04    0.78380E-02   -0.18348E-02  2208   0.277E-01    0.436E-01
DAV:  11    -0.135681074010E+04   -0.17701E-02   -0.11413E-02  1968   0.179E-01    0.150E-01
DAV:  12    -0.135681157279E+04   -0.83269E-03   -0.22018E-03  1656   0.171E-01    0.111E-01
DAV:  13    -0.135681160801E+04   -0.35227E-04   -0.47133E-04   976   0.117E-01
   1 F= -.13568116E+04 E0= -.13568116E+04  d E =-.473931E-05  mag=    35.0000

  free  energy   TOTEN  =     -1356.81160801 eV
  energy  without entropy=    -1356.81160328  energy(sigma->0) =    -1356.81160564
```

It started from PET-OMat's structure, slightly shaken. In 57 steps F fell by 0.86 eV, E0 ended at −1356.8116 eV, and the largest force ended at 0.078 eV/Å. The cell's moment is 35.00 μB, against 36.00 without the defect. The last 48 of those steps, a run of their own, and the second sampling of k took 393 min of wall time on 16 CPU cores.

Its atoms are O 1 to 71, Cl 72 to 90, Rb 91 to 108 and Er 109 to 120. These are the relaxed atoms nearest to the defect, and any others that moved far, with the moments that VASP found in their spheres.

| Atom | From the defect (Å) | Offset x, y, z (Å) | Moved (Å) | Moment (μB) |
|---|---|---|---|---|
| Cl72 (the defect's) | 0.00 | 0.00 0.00 0.00 | 0.86 | 0.00 |
| Er112 | 2.69 | 2.05 −1.56 −0.77 | 0.20 | 0.00 |
| Er111 | 2.76 | −1.26 −0.65 −2.37 | 0.20 | 0.00 |
| O17 | 2.97 | 0.43 −1.93 −2.22 | 0.24 | 0.00 |
| O6 | 2.97 | −0.52 1.35 −2.60 | 0.24 | 0.00 |
| O26 | 3.04 | 0.57 2.94 −0.52 | 0.15 | 0.00 |
| Rb95 | 3.10 | −1.18 −1.12 2.64 | 1.10 | 0.00 |
| Er114 | 3.16 | 1.48 1.86 −2.09 | 0.28 | 0.00 |
| O61 | 3.19 | −2.16 −2.16 −0.91 | 0.13 | 0.00 |
| Cl74 | 3.22 | 2.18 −1.29 1.98 | 0.18 | 0.01 |
| Rb97 | 3.24 | 1.26 2.11 2.11 | 0.26 | 0.00 |
| Er113 | 3.27 | −1.46 2.68 −1.18 | 0.14 | 0.00 |
| O49 | 3.29 | −2.99 0.65 −1.21 | 0.17 | 0.00 |
| Cl84 | 3.42 | −1.98 2.36 1.50 | 0.07 | 0.01 |
| O19 | 4.76 | 0.24 0.71 4.70 | 0.81 | 0.74 |
| O31 | 5.64 | −0.52 3.65 4.27 | 0.37 | 0.81 |
| O69 | 6.09 | −2.43 −2.45 5.02 | 0.59 | 0.77 |
| O34 | 6.44 | −0.72 3.36 5.45 | 0.53 | 0.84 |
| O33 | 6.46 | 2.96 1.09 5.64 | 0.49 | 0.84 |
| O10 | 6.68 | −3.78 0.86 5.44 | 0.35 | 0.81 |
| O66 | 7.12 | −3.32 −2.30 5.86 | 0.61 | 0.81 |
| O43 | 7.69 | 6.37 0.44 4.28 | 0.38 | 0.77 |
| O46 | 8.04 | 6.05 −0.17 5.29 | 0.36 | 0.83 |
| O58 | 8.25 | 5.54 3.10 5.27 | 0.34 | 0.84 |

VASP's levels round the last filled one were these, in eV.

```
 spin component 1
 k-point     1 :       0.2300    0.3530    0.4580
  band No.  band energies     occupation
    409      -1.5061      1.00000
    410      -1.3842      1.00000
    411      -1.2490      1.00000
    412      -1.2146      1.00000
    413      -1.1269      1.00000
    414      -0.9955      1.00000
    415      -0.0839      0.00000
    416      -0.0703      0.00000
    417      -0.0551      0.00000
    418      -0.0002      0.00000
    419       0.0102      0.00000
    420       0.0363      0.00000
 spin component 2
 k-point     1 :       0.2300    0.3530    0.4580
  band No.  band energies     occupation
    374      -1.3837      1.00000
    375      -1.2491      1.00000
    376      -1.2143      1.00000
    377      -1.1265      1.00000
    378      -0.9948      1.00000
    379      -0.3799      0.99996
    380      -0.2683      0.00004
    381      -0.2536      0.00000
    382      -0.1369      0.00000
    383      -0.1135      0.00000
    384      -0.0776      0.00000
    385      -0.0698      0.00000
```

The mean potential at the atoms differs from the perfect cell's so that −0.075 eV is added to each, and the perfect cell's highest filled level, −0.709 eV, is taken away. The shares are from VASP's projections on the atoms.

| Spin | Band | Level (eV) | Filling | Atoms spanned | Largest shares |
|---|---|---|---|---|---|
| up | 414 | −0.36 | 1.00 | 9.3 | O65 21%, O62 17%, O38 10% |
| up | 415 | 0.55 | 0.00 | 3.7 | O40 35%, O47 32%, O16 16% |
| down | 379 | 0.25 | 1.00 | 24.1 | O19 9%, O22 8%, O66 6% |
| down | 380 | 0.37 | 0.00 | 18.1 | O22 11%, O19 11%, O70 7% |

The orbital that holds the electron, or part of it, spans 24.1 atoms and lies near the conduction band's edge, so the electron has gone to the band. From this start the defect doesn't localise that carrier, so this isn't counted as a charge state of its own. The carrier is taken as free, which leaves out any weaker binding.

##### Charge −1

VASP printed this energy after each step of the relaxation, in eV, and then these last iterations.

```
   1 F= -.13507667E+04 E0= -.13507624E+04  d E =-.857722E-02  mag=    34.2266
   1 F= -.13553226E+04 E0= -.13553175E+04  d E =-.135532E+04  mag=    34.2386
   2 F= -.13560736E+04 E0= -.13560692E+04  d E =-.135607E+04  mag=    34.1878
   3 F= -.13562277E+04 E0= -.13562234E+04  d E =-.135623E+04  mag=    34.2197
   4 F= -.13564049E+04 E0= -.13564013E+04  d E =-.135640E+04  mag=    34.1666
   5 F= -.13563814E+04 E0= -.13563780E+04  d E =-.135638E+04  mag=    34.1571
   6 F= -.13565045E+04 E0= -.13565011E+04  d E =-.135650E+04  mag=    34.1421
   7 F= -.13564997E+04 E0= -.13564967E+04  d E =-.135650E+04  mag=    34.0941
   8 F= -.13565490E+04 E0= -.13565469E+04  d E =-.135655E+04  mag=    34.0368
   9 F= -.13565582E+04 E0= -.13565561E+04  d E =-.135656E+04  mag=    34.0425
  10 F= -.13566016E+04 E0= -.13565997E+04  d E =-.135660E+04  mag=    34.0375
  11 F= -.13565751E+04 E0= -.13565734E+04  d E =-.135658E+04  mag=    34.0202
  12 F= -.13566500E+04 E0= -.13566483E+04  d E =-.135665E+04  mag=    34.0224
  13 F= -.13566778E+04 E0= -.13566764E+04  d E =-.135668E+04  mag=    34.0092
  14 F= -.13566822E+04 E0= -.13566809E+04  d E =-.135668E+04  mag=    34.0028
  15 F= -.13565980E+04 E0= -.13565970E+04  d E =-.135660E+04  mag=    34.0009
  16 F= -.13567145E+04 E0= -.13567134E+04  d E =-.135671E+04  mag=    34.0031
  17 F= -.13567048E+04 E0= -.13567038E+04  d E =-.135670E+04  mag=    34.0013
  18 F= -.13567425E+04 E0= -.13567416E+04  d E =-.135674E+04  mag=    34.0002
  19 F= -.13567269E+04 E0= -.13567260E+04  d E =-.135673E+04  mag=    34.0003
  20 F= -.13567606E+04 E0= -.13567597E+04  d E =-.135676E+04  mag=    34.0000
  21 F= -.13565562E+04 E0= -.13565554E+04  d E =-.135656E+04  mag=    34.0000
  22 F= -.13567740E+04 E0= -.13567731E+04  d E =-.135677E+04  mag=    34.0000
  23 F= -.13567205E+04 E0= -.13567196E+04  d E =-.135672E+04  mag=    34.0000
  24 F= -.13567987E+04 E0= -.13567978E+04  d E =-.135680E+04  mag=    34.0000
  25 F= -.13567736E+04 E0= -.13567727E+04  d E =-.135677E+04  mag=    34.0000
   1 F= -.13568023E+04 E0= -.13568016E+04  d E =-.149391E-02  mag=    34.0000
   1 F= -.13568020E+04 E0= -.13568011E+04  d E =-.182242E-02  mag=    34.0000
   1 F= -.13567543E+04 E0= -.13567534E+04  d E =-.135675E+04  mag=    33.9991
   2 F= -.13568193E+04 E0= -.13568183E+04  d E =-.135682E+04  mag=    34.0029
   3 F= -.13568379E+04 E0= -.13568369E+04  d E =-.135684E+04  mag=    34.0007
   4 F= -.13568452E+04 E0= -.13568440E+04  d E =-.135685E+04  mag=    33.9997
   5 F= -.13568557E+04 E0= -.13568544E+04  d E =-.135686E+04  mag=    34.0032
   6 F= -.13568630E+04 E0= -.13568616E+04  d E =-.135686E+04  mag=    34.0006
   7 F= -.13568798E+04 E0= -.13568784E+04  d E =-.135688E+04  mag=    34.0003
   8 F= -.13568813E+04 E0= -.13568798E+04  d E =-.135688E+04  mag=    34.0003
   9 F= -.13568961E+04 E0= -.13568946E+04  d E =-.135690E+04  mag=    33.9998
  10 F= -.13569012E+04 E0= -.13568997E+04  d E =-.135690E+04  mag=    34.0000
  11 F= -.13569130E+04 E0= -.13569115E+04  d E =-.135691E+04  mag=    33.9999
  12 F= -.13569159E+04 E0= -.13569142E+04  d E =-.135692E+04  mag=    34.0001
  13 F= -.13569269E+04 E0= -.13569252E+04  d E =-.135693E+04  mag=    34.0001
  14 F= -.13569291E+04 E0= -.13569272E+04  d E =-.135693E+04  mag=    33.9999
  15 F= -.13569405E+04 E0= -.13569386E+04  d E =-.135694E+04  mag=    33.9993
  16 F= -.13569389E+04 E0= -.13569370E+04  d E =-.135694E+04  mag=    33.9995
  17 F= -.13569533E+04 E0= -.13569512E+04  d E =-.135695E+04  mag=    34.0001
  18 F= -.13569485E+04 E0= -.13569464E+04  d E =-.135695E+04  mag=    34.0002
  19 F= -.13569642E+04 E0= -.13569621E+04  d E =-.135696E+04  mag=    34.0004
  20 F= -.13569590E+04 E0= -.13569572E+04  d E =-.135696E+04  mag=    33.9999
  21 F= -.13569723E+04 E0= -.13569704E+04  d E =-.135697E+04  mag=    34.0004
  22 F= -.13569661E+04 E0= -.13569644E+04  d E =-.135697E+04  mag=    34.0000
  23 F= -.13569771E+04 E0= -.13569753E+04  d E =-.135698E+04  mag=    34.0001
  24 F= -.13569735E+04 E0= -.13569718E+04  d E =-.135697E+04  mag=    34.0002
  25 F= -.13569848E+04 E0= -.13569831E+04  d E =-.135698E+04  mag=    33.9998
  26 F= -.13569803E+04 E0= -.13569787E+04  d E =-.135698E+04  mag=    34.0002
  27 F= -.13569951E+04 E0= -.13569935E+04  d E =-.135700E+04  mag=    34.0000
  28 F= -.13569949E+04 E0= -.13569933E+04  d E =-.135699E+04  mag=    34.0000
  29 F= -.13570038E+04 E0= -.13570023E+04  d E =-.135700E+04  mag=    34.0000
  30 F= -.13570000E+04 E0= -.13569986E+04  d E =-.135700E+04  mag=    33.9999
  31 F= -.13570093E+04 E0= -.13570080E+04  d E =-.135701E+04  mag=    34.0000
  32 F= -.13570059E+04 E0= -.13570047E+04  d E =-.135701E+04  mag=    34.0001
  33 F= -.13570142E+04 E0= -.13570130E+04  d E =-.135701E+04  mag=    34.0005
  34 F= -.13570091E+04 E0= -.13570079E+04  d E =-.135701E+04  mag=    34.0001
  35 F= -.13570167E+04 E0= -.13570157E+04  d E =-.135702E+04  mag=    34.0001
  36 F= -.13570121E+04 E0= -.13570112E+04  d E =-.135701E+04  mag=    34.0007
  37 F= -.13570197E+04 E0= -.13570188E+04  d E =-.135702E+04  mag=    34.0004
  38 F= -.13570172E+04 E0= -.13570164E+04  d E =-.135702E+04  mag=    34.0001
  39 F= -.13570229E+04 E0= -.13570220E+04  d E =-.135702E+04  mag=    34.0003
  40 F= -.13570197E+04 E0= -.13570189E+04  d E =-.135702E+04  mag=    34.0001
  41 F= -.13570244E+04 E0= -.13570237E+04  d E =-.135702E+04  mag=    34.0002
  42 F= -.13570240E+04 E0= -.13570233E+04  d E =-.135702E+04  mag=    34.0006
  43 F= -.13570287E+04 E0= -.13570280E+04  d E =-.135703E+04  mag=    34.0002
  44 F= -.13570292E+04 E0= -.13570288E+04  d E =-.135703E+04  mag=    34.0006
  45 F= -.13570336E+04 E0= -.13570333E+04  d E =-.135703E+04  mag=    34.0007
  46 F= -.13570355E+04 E0= -.13570352E+04  d E =-.135704E+04  mag=    34.0004
  47 F= -.13570376E+04 E0= -.13570374E+04  d E =-.135704E+04  mag=    34.0008
  48 F= -.13570396E+04 E0= -.13570395E+04  d E =-.135704E+04  mag=    34.0007
  49 F= -.13570411E+04 E0= -.13570410E+04  d E =-.135704E+04  mag=    34.0013
  50 F= -.13570429E+04 E0= -.13570428E+04  d E =-.135704E+04  mag=    34.0017
  51 F= -.13570425E+04 E0= -.13570424E+04  d E =-.135704E+04  mag=    34.0017
  52 F= -.13570449E+04 E0= -.13570447E+04  d E =-.135704E+04  mag=    34.0014
   1 F= -.13570441E+04 E0= -.13570440E+04  d E =-.189075E-03  mag=    34.0017
   1 F= -.13570165E+04 E0= -.13570164E+04  d E =-.128035E-03  mag=    34.0025
   1 F= -.13570444E+04 E0= -.13570443E+04  d E =-.191210E-03  mag=    34.0024

       N       E                     dE             d eps       ncg     rms          rms(c)
...
DAV:  14    -0.135704741073E+04   -0.32080E-03   -0.13333E-02  2224   0.364E-01    0.632E-01
DAV:  15    -0.135704483059E+04    0.25801E-02   -0.23317E-02  2584   0.298E-01    0.270E-01
DAV:  16    -0.135704614756E+04   -0.13170E-02   -0.54715E-03  1880   0.154E-01    0.408E-01
DAV:  17    -0.135704433053E+04    0.18170E-02   -0.38566E-03  1416   0.210E-01    0.154E-01
DAV:  18    -0.135704452972E+04   -0.19919E-03   -0.33063E-03  1584   0.136E-01    0.137E-01
DAV:  19    -0.135704436719E+04    0.16253E-03   -0.85496E-04  1128   0.143E-01
   1 F= -.13570444E+04 E0= -.13570443E+04  d E =-.191210E-03  mag=    34.0024

  free  energy   TOTEN  =     -1357.04436719 eV
  energy  without entropy=    -1357.04417598  energy(sigma->0) =    -1357.04427158
```

It started from the perfect crystal's positions, slightly shaken. In 83 steps F fell by 6.28 eV, E0 ended at −1357.0443 eV, and the largest force ended at 0.083 eV/Å. The cell's moment is 34.00 μB, against 36.00 without the defect. The last 56 of those steps, a run of their own, and the second sampling of k took 265 min of wall time on 16 CPU cores.

Its atoms are O 1 to 71, Cl 72 to 90, Rb 91 to 108 and Er 109 to 120. These are the relaxed atoms nearest to the defect, and any others that moved far, with the moments that VASP found in their spheres.

| Atom | From the defect (Å) | Offset x, y, z (Å) | Moved (Å) | Moment (μB) |
|---|---|---|---|---|
| Cl72 (the defect's) | 0.00 | 0.00 0.00 0.00 | 0.87 | 0.00 |
| Er112 | 2.70 | 2.07 −1.55 −0.77 | 0.22 | 0.00 |
| Er111 | 2.76 | −1.25 −0.65 −2.37 | 0.18 | 0.00 |
| O17 | 2.97 | 0.44 −1.93 −2.21 | 0.27 | 0.00 |
| O6 | 2.98 | −0.51 1.34 −2.61 | 0.24 | 0.00 |
| O26 | 3.05 | 0.58 2.95 −0.53 | 0.15 | 0.00 |
| Rb95 | 3.14 | −1.14 −1.10 2.71 | 1.17 | 0.00 |
| Er114 | 3.18 | 1.49 1.87 −2.10 | 0.29 | 0.00 |
| O61 | 3.18 | −2.15 −2.16 −0.91 | 0.10 | 0.00 |
| Cl74 | 3.21 | 2.21 −1.27 1.96 | 0.20 | 0.01 |
| Rb97 | 3.27 | 1.24 2.14 2.14 | 0.33 | 0.01 |
| Er113 | 3.27 | −1.45 2.68 −1.19 | 0.14 | 0.00 |
| O49 | 3.28 | −2.98 0.65 −1.21 | 0.15 | 0.00 |
| Cl84 | 3.42 | −2.00 2.35 1.47 | 0.07 | 0.01 |
| O19 | 4.83 | 0.17 0.93 4.73 | 1.01 | 0.71 |
| O22 | 5.28 | 0.14 −0.20 5.28 | 0.32 | 0.75 |
| O31 | 5.70 | −0.58 3.81 4.20 | 0.56 | 0.77 |
| O69 | 6.12 | −2.60 −2.55 4.92 | 0.58 | 0.75 |
| O33 | 6.44 | 2.97 0.89 5.64 | 0.58 | 0.84 |
| O21 | 6.47 | 3.82 −2.74 4.44 | 0.38 | 0.80 |
| O34 | 6.55 | −0.69 3.62 5.41 | 0.80 | 0.82 |
| O10 | 6.69 | −3.82 0.75 5.44 | 0.44 | 0.81 |
| O66 | 7.08 | −3.40 −2.22 5.80 | 0.59 | 0.82 |
| O43 | 7.63 | 6.35 0.35 4.22 | 0.31 | 0.71 |

VASP's levels round the last filled one were these, in eV.

```
 spin component 1
 k-point     1 :       0.2300    0.3530    0.4580
  band No.  band energies     occupation
    409      -1.6399      1.00000
    410      -1.5237      1.00000
    411      -1.3806      1.00000
    412      -1.3483      1.00000
    413      -1.2573      1.00000
    414      -1.1278      1.00000
    415      -0.0479      0.00151
    416      -0.0278      0.00001
    417       0.0041      0.00000
    418       0.0430      0.00000
    419       0.0669      0.00000
    420       0.0745      0.00000
 spin component 2
 k-point     1 :       0.2300    0.3530    0.4580
  band No.  band energies     occupation
    375      -1.3815      1.00000
    376      -1.3485      1.00000
    377      -1.2577      1.00000
    378      -1.1273      1.00000
    379      -0.1953      1.00000
    380      -0.1304      0.99792
    381      -0.0439      0.00057
    382       0.0315      0.00000
    383       0.0380      0.00000
    384       0.0741      0.00000
    385       0.1063      0.00000
    386       0.1316      0.00000
```

The mean potential at the atoms differs from the perfect cell's so that −0.132 eV is added to each, and the perfect cell's highest filled level, −0.709 eV, is taken away. The shares are from VASP's projections on the atoms.

| Spin | Band | Level (eV) | Filling | Atoms spanned | Largest shares |
|---|---|---|---|---|---|
| up | 414 | −0.55 | 1.00 | 9.1 | O65 21%, O62 18%, O38 11% |
| up | 415 | 0.53 | 0.00 | 2.6 | O64 45%, O71 41%, O40 6% |
| down | 380 | 0.45 | 1.00 | 19.6 | O22 10%, O19 10%, O46 8% |
| down | 381 | 0.53 | 0.00 | 23.7 | O43 8%, O46 8%, O39 7% |

The orbital that holds the electron, or part of it, spans 19.6 atoms and lies near the conduction band's edge, so the electron has gone to the band. From this start the defect doesn't localise that carrier, so this isn't counted as a charge state of its own. The carrier is taken as free, which leaves out any weaker binding.

##### Its transition levels

Only charge +1 counts as a state of its own, so no level is found.

#### The O vacancy, on site O6

##### Charge +2

VASP printed this energy after each step of the relaxation, in eV, and then these last iterations.

```
   1 F= -.13439900E+04 E0= -.13439900E+04  d E =-.124200E-12  mag=    35.9996
   1 F= -.13466317E+04 E0= -.13466317E+04  d E =-.134663E+04  mag=    36.0000
   2 F= -.13470904E+04 E0= -.13470904E+04  d E =-.134709E+04  mag=    36.0000
   3 F= -.13470720E+04 E0= -.13470720E+04  d E =-.134707E+04  mag=    36.0004
   4 F= -.13465288E+04 E0= -.13465288E+04  d E =-.134653E+04  mag=    36.0032
   5 F= -.13474053E+04 E0= -.13474053E+04  d E =-.134741E+04  mag=    35.9970
   6 F= -.13469233E+04 E0= -.13469233E+04  d E =-.134692E+04  mag=    36.0018
   7 F= -.13475063E+04 E0= -.13475063E+04  d E =-.134751E+04  mag=    36.0011
   8 F= -.13472312E+04 E0= -.13472312E+04  d E =-.134723E+04  mag=    36.0027
   9 F= -.13475965E+04 E0= -.13475965E+04  d E =-.134760E+04  mag=    35.9985
  10 F= -.13476068E+04 E0= -.13476068E+04  d E =-.134761E+04  mag=    35.9999
  11 F= -.13475180E+04 E0= -.13475180E+04  d E =-.134752E+04  mag=    36.0011
  12 F= -.13476676E+04 E0= -.13476676E+04  d E =-.134767E+04  mag=    35.9986
  13 F= -.13477409E+04 E0= -.13477409E+04  d E =-.134774E+04  mag=    36.0015
  14 F= -.13478521E+04 E0= -.13478521E+04  d E =-.134785E+04  mag=    35.9991
  15 F= -.13478691E+04 E0= -.13478691E+04  d E =-.134787E+04  mag=    35.9991
  16 F= -.13478019E+04 E0= -.13478019E+04  d E =-.134780E+04  mag=    36.0024
  17 F= -.13480215E+04 E0= -.13480215E+04  d E =-.134802E+04  mag=    36.0006
  18 F= -.13481285E+04 E0= -.13481285E+04  d E =-.134813E+04  mag=    36.0003
  19 F= -.13482868E+04 E0= -.13482868E+04  d E =-.134829E+04  mag=    36.0007
  20 F= -.13483863E+04 E0= -.13483863E+04  d E =-.134839E+04  mag=    35.9994
   1 F= -.13482650E+04 E0= -.13482650E+04  d E =-.162498E-17  mag=    36.0000
   1 F= -.13485516E+04 E0= -.13485516E+04  d E =-.506587E-25  mag=    35.9995
   1 F= -.13485331E+04 E0= -.13485331E+04  d E =-.904449E-34  mag=    36.0000
   1 F= -.13482751E+04 E0= -.13482751E+04  d E =-.826931E-41  mag=    36.0000
   1 F= -.13486011E+04 E0= -.13486011E+04  d E =-.620715E-12  mag=    35.9995
   1 F= -.13484076E+04 E0= -.13484076E+04  d E =-.157340E-26  mag=    35.9999
   1 F= -.13486334E+04 E0= -.13486334E+04  d E =-.253396E-45  mag=    36.0001
   1 F= -.13484444E+04 E0= -.13484444E+04  d E =-.122387E-29  mag=    35.9999
   1 F= -.13486831E+04 E0= -.13486831E+04  d E =-.154459E-11  mag=    36.0001
   1 F= -.13484731E+04 E0= -.13484731E+04  d E =-.427305E-17  mag=    36.0000
   1 F= -.13487076E+04 E0= -.13487076E+04  d E =-.154872E-12  mag=    35.9997
   1 F= -.13486368E+04 E0= -.13486368E+04  d E =-.612454E-29  mag=    36.0010
   1 F= -.13487178E+04 E0= -.13487178E+04  d E =-.676922E-19  mag=    36.0000
   1 F= -.13487072E+04 E0= -.13487072E+04  d E =-.328797E-37  mag=    36.0005
   1 F= -.13486935E+04 E0= -.13486935E+04  d E =-.145732E-44  mag=    36.0008
   1 F= -.13486347E+04 E0= -.13486347E+04  d E =-.209214E-18  mag=    36.0000
   1 F= -.13487202E+04 E0= -.13487202E+04  d E =-.108629E-16  mag=    36.0000
   1 F= -.13486994E+04 E0= -.13486994E+04  d E =-.405060E-11  mag=    36.0000
   1 F= -.13487270E+04 E0= -.13487270E+04  d E =-.292660E-17  mag=    36.0000
   1 F= -.13486913E+04 E0= -.13486913E+04  d E =-.282013E-18  mag=    36.0000
   1 F= -.13487235E+04 E0= -.13487235E+04  d E =-.430889E-12  mag=    36.0000
   1 F= -.13487130E+04 E0= -.13487130E+04  d E =-.299984E-16  mag=    36.0001
   1 F= -.13487126E+04 E0= -.13487126E+04  d E =-.940478E-23  mag=    36.0000
   1 F= -.13486813E+04 E0= -.13486813E+04  d E =-.601822E-40  mag=    36.0018
   1 F= -.13487311E+04 E0= -.13487311E+04  d E =-.320466E-19  mag=    36.0000
   1 F= -.13487117E+04 E0= -.13487117E+04  d E =-.754025E-15  mag=    36.0007
   1 F= -.13487319E+04 E0= -.13487319E+04  d E =-.983059E-21  mag=    36.0000

       N       E                     dE             d eps       ncg     rms          rms(c)
...
DAV:  10    -0.134876654245E+04    0.12732E-01   -0.16515E-02  2768   0.420E-01    0.316E-01
DAV:  11    -0.134875230108E+04    0.14241E-01   -0.77498E-03  2600   0.436E-01    0.207E-01
DAV:  12    -0.134874001414E+04    0.12287E-01   -0.11851E-02  2608   0.495E-01    0.167E-01
DAV:  13    -0.134873195213E+04    0.80620E-02   -0.21274E-02  2656   0.590E-01    0.181E-01
DAV:  14    -0.134873201663E+04   -0.64493E-04   -0.18398E-02  2648   0.307E-01    0.165E-01
DAV:  15    -0.134873194694E+04    0.69683E-04   -0.12891E-03  1400   0.136E-01
   1 F= -.13487319E+04 E0= -.13487319E+04  d E =-.983059E-21  mag=    36.0000

  free  energy   TOTEN  =     -1348.73194694 eV
  energy  without entropy=    -1348.73194694  energy(sigma->0) =    -1348.73194694
```

At this charge every ion could keep its nominal one. It started from the perfect crystal's positions, slightly shaken. In 48 steps F fell by 4.74 eV, E0 ended at −1348.7320 eV, and the largest force ended at 0.226 eV/Å. The cell's moment is 36.00 μB, against 36.00 without the defect. The relaxation and the second sampling of k took 350 min of wall time on 16 CPU cores.

Its atoms are O 1 to 71, Cl 72 to 89, Rb 90 to 107 and Er 108 to 119. These are the relaxed atoms nearest to the defect, and any others that moved far, with the moments that VASP found in their spheres.

| Atom | From the defect (Å) | Offset x, y, z (Å) | Moved (Å) | Moment (μB) |
|---|---|---|---|---|
| O17 | 2.07 | −0.06 −1.77 −1.06 | 0.68 | 0.00 |
| O14 | 2.24 | −0.88 1.14 −1.72 | 2.25 | 0.00 |
| Er111 | 2.41 | 1.78 −1.62 −0.05 | 0.31 | 0.00 |
| Er113 | 2.55 | 1.12 1.81 −1.40 | 0.36 | 0.00 |
| Er110 | 2.57 | −1.78 −0.77 −1.69 | 0.34 | 0.00 |
| O26 | 2.79 | 0.20 2.77 0.25 | 0.25 | 0.00 |
| O2 | 2.81 | 2.72 0.67 −0.26 | 0.20 | 0.00 |
| O1 | 2.98 | 2.52 −0.05 −1.58 | 0.06 | 0.00 |
| Cl73 | 3.14 | 1.50 −1.08 2.53 | 0.28 | 0.01 |
| Er112 | 3.20 | −1.83 2.59 −0.45 | 0.20 | 0.00 |
| Rb94 | 3.26 | −1.71 −1.07 2.56 | 0.29 | 0.01 |
| O61 | 3.40 | −2.60 −2.19 −0.05 | 0.06 | 0.00 |
| O49 | 3.45 | −3.37 0.56 −0.41 | 0.16 | 0.00 |
| Rb96 | 3.68 | 0.87 2.11 2.89 | 0.33 | 0.00 |

A neighbouring O has moved into the emptied site, so the vacancy is now at that atom's old place, which needn't be an equivalent site. The distances here are measured from there.

VASP's levels round the last filled one were these, in eV.

```
 spin component 1
 k-point     1 :       0.2300    0.3530    0.4580
  band No.  band energies     occupation
    405      -1.6273      1.00000
    406      -1.5461      1.00000
    407      -1.3957      1.00000
    408      -1.3183      1.00000
    409      -1.2426      1.00000
    410      -1.0730      1.00000
    411       0.0164      0.00000
    412       0.0999      0.00000
    413       0.1331      0.00000
    414       0.1711      0.00000
    415       0.2230      0.00000
    416       0.2621      0.00000
 spin component 2
 k-point     1 :       0.2300    0.3530    0.4580
  band No.  band energies     occupation
    369      -1.6273      1.00000
    370      -1.5453      1.00000
    371      -1.3951      1.00000
    372      -1.3181      1.00000
    373      -1.2418      1.00000
    374      -1.0718      1.00000
    375      -0.4525      0.00000
    376      -0.3756      0.00000
    377      -0.3492      0.00000
    378      -0.3250      0.00000
    379      -0.2564      0.00000
    380      -0.2430      0.00000
```

The mean potential at the atoms differs from the perfect cell's so that +0.053 eV is added to each, and the perfect cell's highest filled level, −0.709 eV, is taken away. The shares are from VASP's projections on the atoms.

| Spin | Band | Level (eV) | Filling | Atoms spanned | Largest shares |
|---|---|---|---|---|---|
| up | 410 | −0.31 | 1.00 | 9 | O65 21%, O62 15%, O29 14% |
| up | 411 | 0.78 | 0.00 | 2.1 | O16 51%, O23 47% |
| down | 374 | −0.31 | 1.00 | 9 | O65 21%, O62 15%, O29 14% |
| down | 375 | 0.31 | 0.00 | 2.7 | O22 45%, O19 40%, O6 3% |

VASP's potentials at the atoms were these, in eV.

```
       1 -80.1124       2 -80.1625       3 -77.5184       4 -83.1465       5 -83.0236
       6 -83.3166       7 -83.3363       8 -83.1593       9 -83.3771      10 -83.3262
      11 -83.0483      12 -80.2008      13 -80.2829      14 -77.9826      15 -83.0275
      16 -83.2460      17 -77.8663      18 -83.4553      19 -83.6526      20 -83.0484
      21 -83.4565      22 -83.6526      23 -83.2510      24 -79.8617      25 -79.7356
      26 -77.4154      27 -83.1457      28 -83.0070      29 -77.1627      30 -83.2162
      31 -83.3129      32 -83.1598      33 -83.3094      34 -83.3065      35 -83.0388
      36 -80.0496      37 -79.9644      38 -77.0751      39 -82.9131      40 -83.1183
      41 -77.2649      42 -83.2713      43 -83.5166      44 -82.9373      45 -83.2779
      46 -83.5106      47 -83.1300      48 -80.2543      49 -80.1324      50 -77.1994
      51 -83.0669      52 -82.9392      53 -77.2872      54 -83.3851      55 -83.1245
      56 -83.0831      57 -83.2077      58 -83.1142      59 -82.9701      60 -79.9834
      61 -79.9030      62 -77.0585      63 -83.0051      64 -83.0807      65 -76.9706
      66 -83.3755      67 -83.4932      68 -83.0223      69 -83.3799      70 -83.4846
      71 -83.0921      72 -97.1494      73 -98.6379      74 -98.5816      75 -97.3103
      76 -98.1230      77 -98.2697      78 -97.1963      79 -98.0682      80 -98.0413
      81 -97.2250      82 -98.4165      83 -98.2911      84 -97.2203      85 -98.0454
      86 -97.9916      87 -97.2723      88 -98.0150      89 -97.9282      90 -16.9024
      91 -16.4219      92 -16.6086      93 -16.8080      94 -17.3502      95 -16.5836
      96 -16.7663      97 -16.6596      98 -16.6204      99 -16.5054     100 -17.1620
     101 -16.5758     102 -16.6598     103 -16.3490     104 -16.6878     105 -16.5914
     106 -16.8859     107 -16.6543     108 -40.9641     109 -40.6282     110 -40.9757
     111 -41.0887     112 -40.9820     113 -41.2530     114 -40.6507     115 -40.5659
     116 -40.5259     117 -40.6385     118 -40.5154     119 -40.4357
```

The point-charge model gives +0.865 eV for the images. Beyond 4.92 Å the 93 far atoms' potentials differ from the model's by +0.047 V, with a scatter of 0.108 V. So E_corr = 0.865 − (+2)(0.047) = +0.771 eV.

E_defect − E_perfect = −1348.7320 − (−1355.9388) = 7.207 eV.

With the second sampling of k the same atoms gave this.

```
   1 F= -.13487587E+04 E0= -.13487587E+04  d E =-.300278E-28  mag=    35.9994
```

There the difference is −1348.7587 − (−1355.9691) = 7.210 eV. The error bar is √(0.004² + 0.313² + 0.006²), which is rounded to 0.32 eV.

Against the pure elements, with E_F = 0, E_f = 7.207 + (0.771) + (−5.676) + (+2)(−0.704) = 0.89 ± 0.32 eV. It becomes 0.89 + (0.08) = 0.97 eV when Rb-rich and 0.89 + (0.08) = 0.97 eV when Rb-poor.

##### Charge +1

VASP printed this energy after each step of the relaxation, in eV, and then these last iterations.

```
   1 F= -.13448020E+04 E0= -.13448002E+04  d E =-.370206E-02  mag=    36.9204
   1 F= -.13464248E+04 E0= -.13464197E+04  d E =-.134642E+04  mag=    35.0000
   2 F= -.13469808E+04 E0= -.13469758E+04  d E =-.134698E+04  mag=    35.0000
   3 F= -.13464164E+04 E0= -.13464123E+04  d E =-.134642E+04  mag=    35.0005
   4 F= -.13473717E+04 E0= -.13473669E+04  d E =-.134737E+04  mag=    35.0000
   5 F= -.13468309E+04 E0= -.13468268E+04  d E =-.134683E+04  mag=    35.0000
   6 F= -.13475480E+04 E0= -.13475436E+04  d E =-.134755E+04  mag=    35.0000
   7 F= -.13474167E+04 E0= -.13474131E+04  d E =-.134742E+04  mag=    35.0000
   8 F= -.13476906E+04 E0= -.13476866E+04  d E =-.134769E+04  mag=    35.0000
   9 F= -.13475707E+04 E0= -.13475672E+04  d E =-.134757E+04  mag=    35.0000
  10 F= -.13477148E+04 E0= -.13477113E+04  d E =-.134771E+04  mag=    35.0000
  11 F= -.13476414E+04 E0= -.13476385E+04  d E =-.134764E+04  mag=    35.0000
  12 F= -.13478016E+04 E0= -.13477984E+04  d E =-.134780E+04  mag=    35.0000
  13 F= -.13477187E+04 E0= -.13477162E+04  d E =-.134772E+04  mag=    35.0000
  14 F= -.13478522E+04 E0= -.13478492E+04  d E =-.134785E+04  mag=    35.0000
  15 F= -.13479011E+04 E0= -.13478987E+04  d E =-.134790E+04  mag=    35.0000
  16 F= -.13477607E+04 E0= -.13477590E+04  d E =-.134776E+04  mag=    35.0000
  17 F= -.13479535E+04 E0= -.13479513E+04  d E =-.134795E+04  mag=    35.0000
  18 F= -.13480178E+04 E0= -.13480160E+04  d E =-.134802E+04  mag=    35.0000
  19 F= -.13481222E+04 E0= -.13481209E+04  d E =-.134812E+04  mag=    35.0000
  20 F= -.13480633E+04 E0= -.13480624E+04  d E =-.134806E+04  mag=    35.0000
  21 F= -.13482199E+04 E0= -.13482186E+04  d E =-.134822E+04  mag=    35.0000
  22 F= -.13483255E+04 E0= -.13483244E+04  d E =-.134833E+04  mag=    35.0000
  23 F= -.13483222E+04 E0= -.13483210E+04  d E =-.134832E+04  mag=    35.0000
  24 F= -.13482433E+04 E0= -.13482425E+04  d E =-.134824E+04  mag=    35.0000
  25 F= -.13485792E+04 E0= -.13485782E+04  d E =-.134858E+04  mag=    35.0000
  26 F= -.13487453E+04 E0= -.13487446E+04  d E =-.134875E+04  mag=    35.0000
  27 F= -.13486235E+04 E0= -.13486229E+04  d E =-.134862E+04  mag=    35.0000
  28 F= -.13488268E+04 E0= -.13488261E+04  d E =-.134883E+04  mag=    35.0000
  29 F= -.13488899E+04 E0= -.13488893E+04  d E =-.134889E+04  mag=    35.0000
  30 F= -.13487535E+04 E0= -.13487531E+04  d E =-.134875E+04  mag=    35.0000
  31 F= -.13489512E+04 E0= -.13489507E+04  d E =-.134895E+04  mag=    35.0000
  32 F= -.13487692E+04 E0= -.13487689E+04  d E =-.134877E+04  mag=    35.0000
   1 F= -.13489536E+04 E0= -.13489531E+04  d E =-.111050E-02  mag=    35.0000
   1 F= -.13489534E+04 E0= -.13489529E+04  d E =-.104841E-02  mag=    34.9998
   1 F= -.13466354E+04 E0= -.13466287E+04  d E =-.134664E+04  mag=    34.9469
   2 F= -.13487641E+04 E0= -.13487630E+04  d E =-.134876E+04  mag=    35.0182
   1 F= -.13489858E+04 E0= -.13489853E+04  d E =-.879198E-03  mag=    35.0000
   1 F= -.13489001E+04 E0= -.13488998E+04  d E =-.657371E-03  mag=    34.9994
   1 F= -.13490130E+04 E0= -.13490127E+04  d E =-.707679E-03  mag=    35.0000
   1 F= -.13489641E+04 E0= -.13489639E+04  d E =-.417038E-03  mag=    35.0004
   1 F= -.13490303E+04 E0= -.13490301E+04  d E =-.509589E-03  mag=    35.0002
   1 F= -.13489647E+04 E0= -.13489646E+04  d E =-.227810E-03  mag=    35.0006
   1 F= -.13490428E+04 E0= -.13490426E+04  d E =-.377459E-03  mag=    35.0000
   1 F= -.13489954E+04 E0= -.13489953E+04  d E =-.168455E-03  mag=    35.0006
   1 F= -.13490533E+04 E0= -.13490532E+04  d E =-.268617E-03  mag=    35.0000
   1 F= -.13490311E+04 E0= -.13490310E+04  d E =-.857823E-04  mag=    34.9998
   1 F= -.13490628E+04 E0= -.13490627E+04  d E =-.190270E-03  mag=    35.0000
   1 F= -.13490508E+04 E0= -.13490507E+04  d E =-.543899E-04  mag=    34.9975
   1 F= -.13490491E+04 E0= -.13490490E+04  d E =-.786906E-04  mag=    35.0000
   1 F= -.13489503E+04 E0= -.13489502E+04  d E =-.106628E-03  mag=    35.0000
   1 F= -.13490715E+04 E0= -.13490715E+04  d E =-.774887E-04  mag=    35.0003
   1 F= -.13489982E+04 E0= -.13489981E+04  d E =-.753208E-04  mag=    34.9999
   1 F= -.13490839E+04 E0= -.13490839E+04  d E =-.517959E-04  mag=    35.0000
   1 F= -.13490401E+04 E0= -.13490401E+04  d E =-.446489E-04  mag=    34.9997
   1 F= -.13490916E+04 E0= -.13490916E+04  d E =-.554795E-04  mag=    35.0000
   1 F= -.13490784E+04 E0= -.13490783E+04  d E =-.404463E-04  mag=    35.0000
   1 F= -.13490787E+04 E0= -.13490786E+04  d E =-.376013E-04  mag=    35.0000
   1 F= -.13490033E+04 E0= -.13490033E+04  d E =-.312051E-04  mag=    34.9999
   1 F= -.13490951E+04 E0= -.13490951E+04  d E =-.336357E-04  mag=    35.0061
   1 F= -.13490396E+04 E0= -.13490396E+04  d E =-.249605E-04  mag=    34.9999
   1 F= -.13490952E+04 E0= -.13490952E+04  d E =-.260948E-04  mag=    35.0000
   1 F= -.13490952E+04 E0= -.13490952E+04  d E =-.320284E-04  mag=    34.9993
   1 F= -.13481923E+04 E0= -.13481922E+04  d E =-.134819E+04  mag=    35.0000
   2 F= -.13490842E+04 E0= -.13490841E+04  d E =-.134908E+04  mag=    35.0000
   3 F= -.13490491E+04 E0= -.13490491E+04  d E =-.134905E+04  mag=    35.0000
   4 F= -.13490811E+04 E0= -.13490810E+04  d E =-.134908E+04  mag=    35.0000
   5 F= -.13489994E+04 E0= -.13489993E+04  d E =-.134900E+04  mag=    35.0000
   6 F= -.13491036E+04 E0= -.13491035E+04  d E =-.134910E+04  mag=    35.0000
   7 F= -.13489872E+04 E0= -.13489872E+04  d E =-.134899E+04  mag=    35.0000
   8 F= -.13491676E+04 E0= -.13491676E+04  d E =-.134917E+04  mag=    35.0000
   9 F= -.13490418E+04 E0= -.13490417E+04  d E =-.134904E+04  mag=    35.0000
  10 F= -.13491425E+04 E0= -.13491425E+04  d E =-.134914E+04  mag=    34.9598
  11 F= -.13491152E+04 E0= -.13491152E+04  d E =-.134912E+04  mag=    34.9997
  12 F= -.13488343E+04 E0= -.13488343E+04  d E =-.134883E+04  mag=    34.9964
  13 F= -.13491115E+04 E0= -.13491115E+04  d E =-.134911E+04  mag=    35.0044
   1 F= -.13490909E+04 E0= -.13490909E+04  d E =-.825455E-04  mag=    34.9949
   1 F= -.13491210E+04 E0= -.13491209E+04  d E =-.906640E-04  mag=    35.0000
   1 F= -.13491101E+04 E0= -.13491101E+04  d E =-.206078E-04  mag=    35.0000

       N       E                     dE             d eps       ncg     rms          rms(c)
...
DAV:  15    -0.134911808683E+04    0.85630E-02   -0.14301E-02  2805   0.357E-01    0.763E-01
DAV:  16    -0.134911386783E+04    0.42190E-02   -0.11150E-02  2610   0.284E-01    0.352E-01
DAV:  17    -0.134911389258E+04   -0.24754E-04   -0.44215E-03  2100   0.192E-01    0.318E-01
DAV:  18    -0.134911053025E+04    0.33623E-02   -0.40187E-03  2475   0.262E-01    0.247E-01
DAV:  19    -0.134911001324E+04    0.51701E-03   -0.54150E-03  2685   0.214E-01    0.247E-01
DAV:  20    -0.134911009696E+04   -0.83720E-04   -0.19690E-03  2040   0.121E-01
   1 F= -.13491101E+04 E0= -.13491101E+04  d E =-.206078E-04  mag=    35.0000

  free  energy   TOTEN  =     -1349.11009696 eV
  energy  without entropy=    -1349.11007635  energy(sigma->0) =    -1349.11008666
```

It started from the perfect crystal's positions, slightly shaken. In 79 steps F fell by 4.31 eV, E0 ended at −1349.1101 eV, and the largest force ended at 0.290 eV/Å. The relaxation hadn't ended, with about 0.06 eV still to gain, so the energy is an upper bound. The cell's moment is 35.00 μB, against 36.00 without the defect. The last 17 of those steps, a run of their own, and the second sampling of k took 91 min of wall time on 60 CPU cores.

Its atoms are O 1 to 71, Cl 72 to 89, Rb 90 to 107 and Er 108 to 119. These are the relaxed atoms nearest to the defect, and any others that moved far, with the moments that VASP found in their spheres.

| Atom | From the defect (Å) | Offset x, y, z (Å) | Moved (Å) | Moment (μB) |
|---|---|---|---|---|
| O17 | 2.10 | −0.03 −1.80 −1.09 | 0.64 | 0.00 |
| O14 | 2.21 | −0.85 1.14 −1.69 | 2.21 | 0.00 |
| Er111 | 2.42 | 1.80 −1.62 −0.05 | 0.33 | 0.00 |
| Er110 | 2.55 | −1.77 −0.78 −1.66 | 0.32 | 0.00 |
| Er113 | 2.57 | 1.15 1.82 −1.40 | 0.38 | 0.00 |
| O26 | 2.78 | 0.21 2.76 0.26 | 0.26 | 0.00 |
| O2 | 2.83 | 2.74 0.66 −0.26 | 0.18 | 0.00 |
| O1 | 2.99 | 2.53 −0.06 −1.59 | 0.07 | 0.00 |
| Cl73 | 3.07 | 1.47 −1.05 2.48 | 0.34 | 0.01 |
| Er112 | 3.19 | −1.82 2.59 −0.43 | 0.22 | 0.00 |
| O61 | 3.38 | −2.58 −2.19 −0.04 | 0.05 | 0.00 |
| O49 | 3.44 | −3.36 0.56 −0.43 | 0.18 | 0.00 |
| Rb94 | 3.66 | −1.70 −1.11 3.05 | 0.76 | 0.00 |
| Rb96 | 3.75 | 0.87 2.14 2.96 | 0.40 | 0.00 |
| O19 | 5.24 | −0.33 0.50 5.20 | 0.52 | 0.73 |
| O7 | 5.79 | 0.16 −2.94 4.98 | 0.34 | 0.79 |
| O31 | 6.19 | −1.07 3.57 4.95 | 0.40 | 0.80 |
| O69 | 6.66 | −2.89 −2.56 5.43 | 0.30 | 0.77 |
| O34 | 6.95 | −1.19 3.14 6.09 | 0.38 | 0.85 |
| O66 | 7.67 | −3.66 −2.27 6.35 | 0.34 | 0.82 |
| Rb92 | 7.68 | 0.88 1.58 −7.46 | 0.30 | 0.00 |
| O63 | 10.12 | −5.51 −1.47 8.36 | 0.31 | 0.83 |

A neighbouring O has moved into the emptied site, so the vacancy is now at that atom's old place, which needn't be an equivalent site. The distances here are measured from there.

VASP's levels round the last filled one were these, in eV.

```
 spin component 1
 k-point     1 :       0.2300    0.3530    0.4580
  band No.  band energies     occupation
    405      -1.7169      1.00000
    406      -1.6243      1.00000
    407      -1.4716      1.00000
    408      -1.4220      1.00000
    409      -1.3177      1.00000
    410      -1.1701      1.00000
    411       0.0512      0.00000
    412       0.0940      0.00000
    413       0.1089      0.00000
    414       0.1327      0.00000
    415       0.1890      0.00000
    416       0.2020      0.00000
 spin component 2
 k-point     1 :       0.2300    0.3530    0.4580
  band No.  band energies     occupation
    370      -1.6244      1.00000
    371      -1.4717      1.00000
    372      -1.4224      1.00000
    373      -1.3177      1.00000
    374      -1.1696      1.00000
    375      -0.3185      0.99981
    376      -0.2180      0.00019
    377      -0.1901      0.00000
    378      -0.0806      0.00000
    379      -0.0483      0.00000
    380      -0.0238      0.00000
    381      -0.0018      0.00000
```

The mean potential at the atoms differs from the perfect cell's so that −0.001 eV is added to each, and the perfect cell's highest filled level, −0.709 eV, is taken away. The shares are from VASP's projections on the atoms.

| Spin | Band | Level (eV) | Filling | Atoms spanned | Largest shares |
|---|---|---|---|---|---|
| up | 410 | −0.46 | 1.00 | 9 | O65 22%, O62 15%, O29 11% |
| up | 411 | 0.76 | 0.00 | 2.1 | O16 50%, O23 46% |
| down | 375 | 0.39 | 1.00 | 26.3 | O19 9%, O22 9%, O66 5% |
| down | 376 | 0.49 | 0.00 | 10.7 | O46 21%, O43 19%, O70 5% |

The orbital that holds the electron, or part of it, spans 26.3 atoms and lies near the conduction band's edge, so the electron has gone to the band. From this start the defect doesn't localise that carrier, so this isn't counted as a charge state of its own. The carrier is taken as free, which leaves out any weaker binding.

##### Charge 0

VASP printed this energy after each step of the relaxation, in eV, and then these last iterations.

```
   1 F= -.13475071E+04 E0= -.13475031E+04  d E =-.797736E-02  mag=    34.1594
   1 F= -.13439547E+04 E0= -.13439498E+04  d E =-.134395E+04  mag=    34.0991
   2 F= -.13482118E+04 E0= -.13482078E+04  d E =-.134821E+04  mag=    34.1359
   3 F= -.13474718E+04 E0= -.13474698E+04  d E =-.134747E+04  mag=    34.0416
   4 F= -.13485606E+04 E0= -.13485579E+04  d E =-.134856E+04  mag=    34.0939
   5 F= -.13476462E+04 E0= -.13476457E+04  d E =-.134765E+04  mag=    34.0000
   6 F= -.13485081E+04 E0= -.13485073E+04  d E =-.134851E+04  mag=    34.0000
   7 F= -.13487999E+04 E0= -.13487984E+04  d E =-.134880E+04  mag=    34.0280
   8 F= -.13488412E+04 E0= -.13488406E+04  d E =-.134884E+04  mag=    34.0000
   9 F= -.13483260E+04 E0= -.13483257E+04  d E =-.134833E+04  mag=    34.0000
  10 F= -.13489553E+04 E0= -.13489547E+04  d E =-.134896E+04  mag=    34.0000
  11 F= -.13486427E+04 E0= -.13486421E+04  d E =-.134864E+04  mag=    34.0012
  12 F= -.13489881E+04 E0= -.13489876E+04  d E =-.134899E+04  mag=    34.0000
  13 F= -.13488117E+04 E0= -.13488112E+04  d E =-.134881E+04  mag=    34.0000
  14 F= -.13490366E+04 E0= -.13490361E+04  d E =-.134904E+04  mag=    34.0000
  15 F= -.13489735E+04 E0= -.13489731E+04  d E =-.134897E+04  mag=    34.0000
  16 F= -.13490659E+04 E0= -.13490654E+04  d E =-.134907E+04  mag=    34.0000
  17 F= -.13490886E+04 E0= -.13490880E+04  d E =-.134909E+04  mag=    34.0000
  18 F= -.13490315E+04 E0= -.13490309E+04  d E =-.134903E+04  mag=    34.0000
  19 F= -.13491116E+04 E0= -.13491111E+04  d E =-.134911E+04  mag=    34.0000
  20 F= -.13491060E+04 E0= -.13491056E+04  d E =-.134911E+04  mag=    34.0000
  21 F= -.13490754E+04 E0= -.13490749E+04  d E =-.134908E+04  mag=    34.0000
  22 F= -.13491276E+04 E0= -.13491271E+04  d E =-.134913E+04  mag=    34.0000
  23 F= -.13491027E+04 E0= -.13491022E+04  d E =-.134910E+04  mag=    34.0000
  24 F= -.13491395E+04 E0= -.13491390E+04  d E =-.134914E+04  mag=    34.0000
  25 F= -.13491291E+04 E0= -.13491285E+04  d E =-.134913E+04  mag=    34.0000
  26 F= -.13491232E+04 E0= -.13491226E+04  d E =-.134912E+04  mag=    34.0000
  27 F= -.13490432E+04 E0= -.13490427E+04  d E =-.134904E+04  mag=    34.0000
  28 F= -.13491396E+04 E0= -.13491390E+04  d E =-.134914E+04  mag=    34.0000
  29 F= -.13489788E+04 E0= -.13489783E+04  d E =-.134898E+04  mag=    34.0000
  30 F= -.13491539E+04 E0= -.13491533E+04  d E =-.134915E+04  mag=    34.0000
  31 F= -.13490054E+04 E0= -.13490048E+04  d E =-.134901E+04  mag=    34.0000
   1 F= -.13491564E+04 E0= -.13491559E+04  d E =-.914714E-03  mag=    34.0000
   1 F= -.13491560E+04 E0= -.13491555E+04  d E =-.108637E-02  mag=    33.9997
   1 F= -.13485638E+04 E0= -.13485632E+04  d E =-.134856E+04  mag=    33.9993
   2 F= -.13491320E+04 E0= -.13491314E+04  d E =-.134913E+04  mag=    33.9903
   3 F= -.13491733E+04 E0= -.13491727E+04  d E =-.134917E+04  mag=    34.0003
   4 F= -.13491507E+04 E0= -.13491501E+04  d E =-.134915E+04  mag=    34.0024
   5 F= -.13491838E+04 E0= -.13491831E+04  d E =-.134918E+04  mag=    33.9996
   6 F= -.13491843E+04 E0= -.13491836E+04  d E =-.134918E+04  mag=    33.9998
   7 F= -.13491657E+04 E0= -.13491649E+04  d E =-.134917E+04  mag=    34.0015
   8 F= -.13491478E+04 E0= -.13491470E+04  d E =-.134915E+04  mag=    34.0008
   9 F= -.13490770E+04 E0= -.13490762E+04  d E =-.134908E+04  mag=    34.0003
  10 F= -.13491872E+04 E0= -.13491863E+04  d E =-.134919E+04  mag=    34.0002
  11 F= -.13491216E+04 E0= -.13491204E+04  d E =-.134912E+04  mag=    34.0002
  12 F= -.13492099E+04 E0= -.13492089E+04  d E =-.134921E+04  mag=    33.9995
  13 F= -.13491950E+04 E0= -.13491937E+04  d E =-.134919E+04  mag=    34.0010
  14 F= -.13491641E+04 E0= -.13491626E+04  d E =-.134916E+04  mag=    33.9997
  15 F= -.13492222E+04 E0= -.13492207E+04  d E =-.134922E+04  mag=    34.0000
  16 F= -.13491334E+04 E0= -.13491318E+04  d E =-.134913E+04  mag=    34.0006
  17 F= -.13492366E+04 E0= -.13492351E+04  d E =-.134924E+04  mag=    33.9999
  18 F= -.13492426E+04 E0= -.13492409E+04  d E =-.134924E+04  mag=    33.9998
  19 F= -.13492170E+04 E0= -.13492149E+04  d E =-.134922E+04  mag=    33.9999
  20 F= -.13492557E+04 E0= -.13492538E+04  d E =-.134926E+04  mag=    33.9998
  21 F= -.13492515E+04 E0= -.13492494E+04  d E =-.134925E+04  mag=    34.0002
  22 F= -.13492499E+04 E0= -.13492476E+04  d E =-.134925E+04  mag=    33.9999
  23 F= -.13492258E+04 E0= -.13492234E+04  d E =-.134923E+04  mag=    34.0005
  24 F= -.13492681E+04 E0= -.13492658E+04  d E =-.134927E+04  mag=    34.0002
  25 F= -.13492356E+04 E0= -.13492332E+04  d E =-.134924E+04  mag=    33.9998
  26 F= -.13492828E+04 E0= -.13492804E+04  d E =-.134928E+04  mag=    33.9999
  27 F= -.13492908E+04 E0= -.13492882E+04  d E =-.134929E+04  mag=    33.9999
  28 F= -.13492714E+04 E0= -.13492689E+04  d E =-.134927E+04  mag=    34.0002
  29 F= -.13492929E+04 E0= -.13492904E+04  d E =-.134929E+04  mag=    34.0000
  30 F= -.13492456E+04 E0= -.13492430E+04  d E =-.134925E+04  mag=    34.0000
  31 F= -.13493000E+04 E0= -.13492975E+04  d E =-.134930E+04  mag=    34.0000
  32 F= -.13492997E+04 E0= -.13492974E+04  d E =-.134930E+04  mag=    34.0000
  33 F= -.13492834E+04 E0= -.13492812E+04  d E =-.134928E+04  mag=    34.0000
  34 F= -.13493033E+04 E0= -.13493011E+04  d E =-.134930E+04  mag=    34.0000
  35 F= -.13492482E+04 E0= -.13492461E+04  d E =-.134925E+04  mag=    34.0001
  36 F= -.13493182E+04 E0= -.13493161E+04  d E =-.134932E+04  mag=    34.0000
  37 F= -.13493120E+04 E0= -.13493103E+04  d E =-.134931E+04  mag=    34.0000
  38 F= -.13493087E+04 E0= -.13493072E+04  d E =-.134931E+04  mag=    34.0000
  39 F= -.13492968E+04 E0= -.13492950E+04  d E =-.134930E+04  mag=    33.9999
  40 F= -.13492856E+04 E0= -.13492840E+04  d E =-.134929E+04  mag=    34.0000
  41 F= -.13492527E+04 E0= -.13492517E+04  d E =-.134925E+04  mag=    34.0000
  42 F= -.13493207E+04 E0= -.13493193E+04  d E =-.134932E+04  mag=    34.0000
  43 F= -.13492294E+04 E0= -.13492285E+04  d E =-.134923E+04  mag=    34.0000
   1 F= -.13493215E+04 E0= -.13493201E+04  d E =-.287629E-02  mag=    33.9998

       N       E                     dE             d eps       ncg     rms          rms(c)
...
DAV:  16    -0.134932609348E+04   -0.51179E-02   -0.73325E-03  1840   0.213E-01    0.885E-01
DAV:  17    -0.134931990229E+04    0.61912E-02   -0.41853E-03  1848   0.207E-01    0.348E-01
DAV:  18    -0.134932160003E+04   -0.16977E-02   -0.22282E-03  1632   0.163E-01    0.279E-01
DAV:  19    -0.134932200148E+04   -0.40146E-03   -0.25183E-03  1592   0.168E-01    0.228E-01
DAV:  20    -0.134932144923E+04    0.55225E-03   -0.12990E-03  1216   0.152E-01    0.213E-01
DAV:  21    -0.134932152413E+04   -0.74902E-04   -0.12435E-03  1376   0.138E-01
   1 F= -.13493215E+04 E0= -.13493201E+04  d E =-.287629E-02  mag=    33.9998

  free  energy   TOTEN  =     -1349.32152413 eV
  energy  without entropy=    -1349.31864784  energy(sigma->0) =    -1349.32008599
```

It started from PET-OMat's structure, slightly shaken. In 78 steps F fell by 1.81 eV, E0 ended at −1349.3201 eV, and the largest force ended at 0.392 eV/Å. The cell's moment is 34.00 μB, against 36.00 without the defect. The last 45 of those steps, a run of their own, and the second sampling of k took 244 min of wall time on 16 CPU cores.

Its atoms are O 1 to 71, Cl 72 to 89, Rb 90 to 107 and Er 108 to 119. These are the relaxed atoms nearest to the defect, and any others that moved far, with the moments that VASP found in their spheres.

| Atom | From the defect (Å) | Offset x, y, z (Å) | Moved (Å) | Moment (μB) |
|---|---|---|---|---|
| O17 | 2.11 | −0.01 −1.78 −1.13 | 0.63 | 0.00 |
| O14 | 2.22 | −0.83 1.16 −1.71 | 2.21 | 0.00 |
| Er111 | 2.42 | 1.81 −1.60 −0.07 | 0.35 | 0.00 |
| Er110 | 2.54 | −1.74 −0.74 −1.69 | 0.29 | 0.00 |
| Er113 | 2.60 | 1.15 1.84 −1.43 | 0.40 | 0.00 |
| O26 | 2.83 | 0.24 2.81 0.25 | 0.27 | 0.00 |
| O2 | 2.86 | 2.76 0.69 −0.30 | 0.14 | 0.00 |
| Cl73 | 2.97 | 1.40 −0.98 2.43 | 0.43 | 0.01 |
| O1 | 3.02 | 2.54 −0.03 −1.62 | 0.07 | 0.00 |
| Er112 | 3.19 | −1.79 2.60 −0.46 | 0.23 | 0.00 |
| O61 | 3.36 | −2.56 −2.18 −0.10 | 0.03 | 0.00 |
| O49 | 3.43 | −3.35 0.57 −0.45 | 0.18 | 0.00 |
| Cl83 | 3.75 | −2.34 2.02 2.13 | 0.29 | 0.01 |
| O3 | 3.81 | 1.26 −3.58 0.35 | 0.23 | 0.00 |
| Rb96 | 3.82 | 0.84 2.20 3.00 | 0.48 | 0.01 |
| Rb94 | 3.92 | −1.68 −1.04 3.38 | 1.09 | 0.00 |
| O19 | 5.49 | −0.33 0.82 5.42 | 0.90 | 0.71 |
| Rb100 | 5.49 | 4.73 −1.00 2.60 | 0.31 | 0.00 |
| Rb90 | 5.69 | 1.91 −4.49 2.92 | 0.33 | 0.01 |
| O7 | 5.82 | 0.14 −2.92 5.03 | 0.37 | 0.77 |
| O31 | 6.19 | −1.22 3.68 4.82 | 0.60 | 0.76 |
| O21 | 6.37 | 3.19 −2.42 4.95 | 0.43 | 0.74 |
| O33 | 6.80 | 2.41 0.80 6.31 | 0.50 | 0.83 |
| O69 | 6.85 | −3.04 −2.57 5.58 | 0.51 | 0.75 |

A neighbouring O has moved into the emptied site, so the vacancy is now at that atom's old place, which needn't be an equivalent site. The distances here are measured from there.

VASP's levels round the last filled one were these, in eV.

```
 spin component 1
 k-point     1 :       0.2300    0.3530    0.4580
  band No.  band energies     occupation
    405      -1.8066      1.00000
    406      -1.7331      1.00000
    407      -1.5982      1.00000
    408      -1.4915      1.00000
    409      -1.4146      1.00000
    410      -1.2420      1.00000
    411       0.0558      0.00000
    412       0.0604      0.00000
    413       0.0823      0.00000
    414       0.1279      0.00000
    415       0.1532      0.00000
    416       0.1677      0.00000
 spin component 2
 k-point     1 :       0.2300    0.3530    0.4580
  band No.  band energies     occupation
    371      -1.5992      1.00000
    372      -1.4924      1.00000
    373      -1.4155      1.00000
    374      -1.2417      1.00000
    375      -0.1820      1.00000
    376      -0.0784      0.95088
    377      -0.0316      0.04912
    378       0.0662      0.00000
    379       0.0905      0.00000
    380       0.1370      0.00000
    381       0.1503      0.00000
    382       0.1789      0.00000
```

The mean potential at the atoms differs from the perfect cell's so that −0.057 eV is added to each, and the perfect cell's highest filled level, −0.709 eV, is taken away. The shares are from VASP's projections on the atoms.

| Spin | Band | Level (eV) | Filling | Atoms spanned | Largest shares |
|---|---|---|---|---|---|
| up | 410 | −0.59 | 1.00 | 7.7 | O65 25%, O62 18%, O29 14% |
| up | 411 | 0.71 | 0.00 | 4.2 | O16 34%, O23 30%, O64 12% |
| down | 376 | 0.57 | 0.95 | 25 | O46 8%, O43 7%, O22 6% |
| down | 377 | 0.62 | 0.05 | 25.3 | O46 9%, O43 8%, O44 5% |

The orbital that holds the electron, or part of it, spans 25 atoms and lies near the conduction band's edge, so the electron has gone to the band. From this start the defect doesn't localise that carrier, so this isn't counted as a charge state of its own. The carrier is taken as free, which leaves out any weaker binding.

##### Its transition levels

Only charge +2 counts as a state of its own, so no level is found.

#### The O interstitial, from void 1

##### Charge +1

VASP printed this energy after each step of the relaxation, in eV, and then these last iterations.

```
   1 F= -.13575446E+04 E0= -.13575446E+04  d E =-.263996E-06  mag=    39.0051
   1 F= -.13579591E+04 E0= -.13579590E+04  d E =-.135796E+04  mag=    34.4299
   1 F= -.13583172E+04 E0= -.13583146E+04  d E =-.515257E-02  mag=    32.6579
   1 F= -.13586883E+04 E0= -.13586883E+04  d E =-.209773E-27  mag=    34.9975
   1 F= -.13589034E+04 E0= -.13589034E+04  d E =-.263900E-40  mag=    35.0007
   1 F= -.13589412E+04 E0= -.13589412E+04  d E =-.156471E-16  mag=    35.0000
   1 F= -.13589602E+04 E0= -.13589602E+04  d E =-.143019E-16  mag=    35.0000
   1 F= -.13589659E+04 E0= -.13589659E+04  d E =-.101550E-14  mag=    35.0000
   1 F= -.13589690E+04 E0= -.13589690E+04  d E =-.686053E-13  mag=    35.0028
   1 F= -.13589684E+04 E0= -.13589684E+04  d E =-.101777E-11  mag=    35.0003
   1 F= -.13589681E+04 E0= -.13589681E+04  d E =-.128430E-12  mag=    35.0000
   1 F= -.13589711E+04 E0= -.13589711E+04  d E =-.248832E-13  mag=    34.9998
   1 F= -.13589686E+04 E0= -.13589686E+04  d E =-.217286E-14  mag=    35.0002
   1 F= -.13589737E+04 E0= -.13589737E+04  d E =-.105840E-14  mag=    35.0000
   1 F= -.13583560E+04 E0= -.13583560E+04  d E =-.515869E-14  mag=    24.9990
   1 F= -.13584690E+04 E0= -.13584690E+04  d E =-.458533E-19  mag=    24.9815
   1 F= -.13584706E+04 E0= -.13584706E+04  d E =-.349681E-17  mag=    24.9994
   1 F= -.13589627E+04 E0= -.13589627E+04  d E =-.726266E-32  mag=    37.0000
   1 F= -.13589644E+04 E0= -.13589644E+04  d E =-.135896E+04  mag=    37.0000
   2 F= -.13589648E+04 E0= -.13589648E+04  d E =-.135896E+04  mag=    37.0000
   3 F= -.13587197E+04 E0= -.13587197E+04  d E =-.135872E+04  mag=    37.0000
   4 F= -.13589604E+04 E0= -.13589604E+04  d E =-.135896E+04  mag=    37.0000
   5 F= -.13589121E+04 E0= -.13589121E+04  d E =-.135891E+04  mag=    37.0000
   6 F= -.13589551E+04 E0= -.13589551E+04  d E =-.135896E+04  mag=    37.0000
   7 F= -.13589395E+04 E0= -.13589395E+04  d E =-.135894E+04  mag=    37.0000
   8 F= -.13589550E+04 E0= -.13589550E+04  d E =-.135895E+04  mag=    37.0000
   9 F= -.13589545E+04 E0= -.13589545E+04  d E =-.135895E+04  mag=    37.0000
  10 F= -.13589579E+04 E0= -.13589579E+04  d E =-.135896E+04  mag=    37.0000
  11 F= -.13589395E+04 E0= -.13589395E+04  d E =-.135894E+04  mag=    37.0000
  12 F= -.13589626E+04 E0= -.13589626E+04  d E =-.135896E+04  mag=    37.0000
   1 F= -.13589646E+04 E0= -.13589646E+04  d E =-.142056E-12  mag=    37.0000

       N       E                     dE             d eps       ncg     rms          rms(c)
DAV:   1    -0.135896460950E+04   -0.13590E+04   -0.12564E-04   904   0.692E-02    0.372E-02
DAV:   2    -0.135896461370E+04   -0.41972E-05   -0.49938E-05   888   0.374E-02    0.298E-02
DAV:   3    -0.135896461746E+04   -0.37664E-05   -0.35719E-05   888   0.434E-02
   1 F= -.13589646E+04 E0= -.13589646E+04  d E =-.142056E-12  mag=    37.0000

  free  energy   TOTEN  =     -1358.96461746 eV
  energy  without entropy=    -1358.96461746  energy(sigma->0) =    -1358.96461746
```

It has 3 holes more than the nominal charges would give. It started from PET-OMat's structure, with the bonds round one or two ions bent to hold the extra charge, slightly shaken. In 31 steps F fell by 1.42 eV, E0 ended at −1358.9646 eV, and the largest force ended at 0.066 eV/Å. The cell's moment is 37.00 μB, against 36.00 without the defect. The last 14 of those steps, a run of their own, and the second sampling of k took 371 min of wall time on 16 CPU cores.

Its atoms are O 1 to 73, Cl 74 to 91, Rb 92 to 109 and Er 110 to 121. These are the relaxed atoms nearest to the defect, and any others that moved far, with the moments that VASP found in their spheres.

| Atom | From the defect (Å) | Offset x, y, z (Å) | Moved (Å) | Moment (μB) |
|---|---|---|---|---|
| O73 (the defect's) | 0.00 | 0.00 0.00 0.00 |  | 1.30 |
| Cl74 | 2.52 | 0.96 1.75 −1.55 | 0.13 | 0.19 |
| Cl77 | 2.72 | −1.75 −1.79 −1.06 | 0.09 | 0.12 |
| Cl82 | 2.75 | 1.70 −1.03 1.90 | 0.15 | 0.06 |
| Rb97 | 2.76 | 1.48 −1.68 −1.62 | 0.30 | −0.01 |
| Rb94 | 2.86 | −2.21 1.53 −0.99 | 0.04 | 0.00 |
| Rb95 | 2.94 | −1.48 −1.35 2.14 | 0.10 | 0.00 |
| Rb105 | 3.21 | 1.39 2.32 1.73 | 0.17 | 0.00 |
| Cl84 | 3.54 | −1.72 2.04 2.32 | 0.13 | 0.00 |
| O21 | 3.87 | −0.36 −0.36 −3.84 | 0.05 | 0.83 |
| Rb100 | 4.52 | 4.15 1.47 −1.05 | 0.08 | 0.00 |
| O1 | 4.58 | −0.62 −0.10 4.53 | 0.11 | 0.00 |
| O48 | 4.88 | 2.99 0.44 −3.83 | 0.11 | −0.81 |
| Er116 | 4.91 | 1.60 −0.70 4.59 | 0.19 | 0.02 |

VASP's levels round the last filled one were these, in eV.

```
 spin component 1
 k-point     1 :       0.2300    0.3530    0.4580
  band No.  band energies     occupation
    412      -1.3782      1.00000
    413      -1.2849      1.00000
    414      -1.1243      1.00000
    415      -1.0853      1.00000
    416      -0.9893      1.00000
    417      -0.8739      1.00000
    418      -0.2118      0.00000
    419      -0.1337      0.00000
    420      -0.1196      0.00000
    421      -0.0743      0.00000
    422      -0.0422      0.00000
    423       0.0142      0.00000
 spin component 2
 k-point     1 :       0.2300    0.3530    0.4580
  band No.  band energies     occupation
    375      -1.3892      1.00000
    376      -1.2856      1.00000
    377      -1.1340      1.00000
    378      -1.1093      1.00000
    379      -0.9867      1.00000
    380      -0.8705      1.00000
    381      -0.4620      0.00000
    382      -0.4327      0.00000
    383      -0.4019      0.00000
    384      -0.3725      0.00000
    385      -0.3419      0.00000
    386      -0.3150      0.00000
```

The mean potential at the atoms differs from the perfect cell's so that +0.014 eV is added to each, and the perfect cell's highest filled level, −0.709 eV, is taken away. The shares are from VASP's projections on the atoms.

| Spin | Band | Level (eV) | Filling | Atoms spanned | Largest shares |
|---|---|---|---|---|---|
| up | 417 | −0.15 | 1.00 | 10.2 | O18 17%, O63 16%, O15 10% |
| up | 418 | 0.51 | 0.00 | 2.1 | O41 51%, O48 47% |
| down | 380 | −0.15 | 1.00 | 10.2 | O18 17%, O63 17%, O15 10% |
| down | 381 | 0.26 | 0.00 | 4.5 | O47 34%, O44 32%, O45 3% |

VASP's potentials at the atoms were these, in eV.

```
       1 -79.8754       2 -79.8137       3 -77.0153       4 -83.3330       5 -83.1795
       6 -77.1683       7 -83.3593       8 -83.2418       9 -83.3535      10 -83.3004
      11 -83.2297      12 -83.2130      13 -79.7221      14 -79.7563      15 -76.8998
      16 -83.2000      17 -83.3188      18 -76.7811      19 -83.3397      20 -83.5684
      21 -83.2192      22 -83.3489      23 -83.5564      24 -83.3405      25 -79.7414
      26 -79.6997      27 -77.2435      28 -83.2982      29 -83.3162      30 -77.2133
      31 -83.3398      32 -83.3142      33 -83.3204      34 -83.3469      35 -83.3013
      36 -83.3388      37 -79.8279      38 -79.8930      39 -78.0528      40 -83.2670
      41 -83.4630      42 -78.0606      43 -83.3849      44 -83.6357      45 -83.2870
      46 -83.3919      47 -83.6265      48 -83.4793      49 -79.6929      50 -79.6297
      51 -77.1831      52 -83.3401      53 -83.2333      54 -77.0096      55 -83.3139
      56 -83.3166      57 -83.3592      58 -83.3265      59 -83.3066      60 -83.2672
      61 -79.6145      62 -79.6879      63 -76.7930      64 -83.1924      65 -83.3796
      66 -76.8877      67 -83.3198      68 -83.6023      69 -83.2116      70 -83.3295
      71 -83.5922      72 -83.3976      73 -79.2336      74 -97.9150      75 -97.8448
      76 -97.9306      77 -97.6636      78 -97.9124      79 -97.8212      80 -97.4109
      81 -98.0961      82 -98.1442      83 -97.4992      84 -97.9185      85 -98.0312
      86 -97.4210      87 -97.9068      88 -97.8673      89 -97.4545      90 -98.1262
      91 -97.9142      92 -16.5440      93 -16.3093      94 -16.7373      95 -16.4333
      96 -16.8109      97 -16.6556      98 -16.6414      99 -16.3056     100 -16.8825
     101 -16.4912     102 -16.9256     103 -16.8239     104 -16.6077     105 -16.4221
     106 -16.8654     107 -16.4347     108 -16.8761     109 -16.7696     110 -40.3863
     111 -40.4217     112 -40.3451     113 -40.2656     114 -40.7684     115 -40.5211
     116 -40.5449     117 -40.5614     118 -40.4873     119 -40.7847     120 -40.2925
     121 -40.3263
```

The point-charge model gives +0.216 eV for the images. Beyond 4.92 Å the 105 far atoms' potentials differ from the model's by +0.095 V, with a scatter of 0.272 V. So E_corr = 0.216 − (+1)(0.095) = +0.122 eV.

E_defect − E_perfect = −1358.9646 − (−1355.9388) = −3.026 eV.

With the second sampling of k the same atoms gave this.

```
   1 F= -.13589932E+04 E0= -.13589932E+04  d E =-.446789E-40  mag=    37.0000
```

There the difference is −1358.9932 − (−1355.9691) = −3.024 eV. The error bar is √(0.002² + 0.278² + 0.006²), which is rounded to 0.28 eV.

Against the pure elements, with E_F = 0, E_f = −3.026 + (0.122) − (−5.676) + (+1)(−0.704) = 2.07 ± 0.28 eV. It becomes 2.07 − (0.08) = 1.99 eV when Rb-rich and 2.07 − (0.08) = 1.99 eV when Rb-poor.

##### Charge 0

VASP printed this energy after each step of the relaxation, in eV, and then these last iterations.

```
   1 F= -.13586414E+04 E0= -.13586411E+04  d E =-.542271E-03  mag=    37.9999
   1 F= -.13590496E+04 E0= -.13590467E+04  d E =-.135905E+04  mag=    38.0000
   2 F= -.13589512E+04 E0= -.13589480E+04  d E =-.135895E+04  mag=    38.0000
   3 F= -.13592840E+04 E0= -.13592818E+04  d E =-.135928E+04  mag=    38.0000
   4 F= -.13591873E+04 E0= -.13591866E+04  d E =-.135919E+04  mag=    37.9995
   5 F= -.13593443E+04 E0= -.13593425E+04  d E =-.135934E+04  mag=    38.0000
   6 F= -.13593765E+04 E0= -.13593747E+04  d E =-.135938E+04  mag=    38.0000
   7 F= -.13594134E+04 E0= -.13594127E+04  d E =-.135941E+04  mag=    37.9997
   8 F= -.13594268E+04 E0= -.13594266E+04  d E =-.135943E+04  mag=    37.9995
   9 F= -.13594277E+04 E0= -.13594272E+04  d E =-.135943E+04  mag=    37.9995
  10 F= -.13594433E+04 E0= -.13594431E+04  d E =-.135944E+04  mag=    37.9993
  11 F= -.13594418E+04 E0= -.13594418E+04  d E =-.135944E+04  mag=    37.9999
  12 F= -.13594460E+04 E0= -.13594458E+04  d E =-.135945E+04  mag=    37.9991
  13 F= -.13594087E+04 E0= -.13594078E+04  d E =-.135941E+04  mag=    37.9989
  14 F= -.13594475E+04 E0= -.13594470E+04  d E =-.135945E+04  mag=    37.9989
  15 F= -.13594188E+04 E0= -.13594181E+04  d E =-.135942E+04  mag=    37.9990
  16 F= -.13594437E+04 E0= -.13594433E+04  d E =-.135944E+04  mag=    37.9990
  17 F= -.13594329E+04 E0= -.13594326E+04  d E =-.135943E+04  mag=    37.9994
   1 F= -.13594370E+04 E0= -.13594369E+04  d E =-.257154E-03  mag=    37.9997

       N       E                     dE             d eps       ncg     rms          rms(c)
DAV:   1    -0.135943697699E+04   -0.13594E+04   -0.22273E-04   928   0.102E-01    0.420E-02
DAV:   2    -0.135943698417E+04   -0.71729E-05   -0.12005E-04   912   0.666E-02    0.287E-02
DAV:   3    -0.135943699246E+04   -0.82940E-05   -0.89105E-05   912   0.610E-02
   1 F= -.13594370E+04 E0= -.13594369E+04  d E =-.257154E-03  mag=    37.9997

  free  energy   TOTEN  =     -1359.43699246 eV
  energy  without entropy=    -1359.43673531  energy(sigma->0) =    -1359.43686388
```

It has 2 holes more than the nominal charges would give. It started from PET-OMat's structure, with the bonds round one or two ions bent to hold the extra charge, slightly shaken. In 19 steps F fell by 0.80 eV, E0 ended at −1359.4369 eV, and the largest force ended at 0.103 eV/Å. The cell's moment is 38.00 μB, against 36.00 without the defect. The relaxation and the second sampling of k took 304 min of wall time on 16 CPU cores.

Its atoms are O 1 to 73, Cl 74 to 91, Rb 92 to 109 and Er 110 to 121. These are the relaxed atoms nearest to the defect, and any others that moved far, with the moments that VASP found in their spheres.

| Atom | From the defect (Å) | Offset x, y, z (Å) | Moved (Å) | Moment (μB) |
|---|---|---|---|---|
| O73 (the defect's) | 0.00 | 0.00 0.00 0.00 |  | 1.30 |
| Cl74 | 2.54 | 0.91 1.73 −1.62 | 0.21 | 0.18 |
| Cl82 | 2.66 | 1.62 −1.03 1.85 | 0.06 | 0.10 |
| Rb97 | 2.76 | 1.38 −1.74 −1.63 | 0.28 | −0.01 |
| Cl77 | 2.84 | −1.83 −1.88 −1.10 | 0.10 | 0.09 |
| Rb94 | 2.86 | −2.26 1.44 −1.01 | 0.04 | 0.00 |
| Rb95 | 3.00 | −1.55 −1.42 2.14 | 0.08 | 0.00 |
| Rb105 | 3.16 | 1.28 2.26 1.80 | 0.09 | 0.00 |
| Cl84 | 3.50 | −1.82 1.94 2.27 | 0.10 | 0.00 |
| O21 | 3.92 | −0.49 −0.46 −3.86 | 0.04 | 0.83 |
| Rb100 | 4.42 | 4.07 1.40 −1.02 | 0.04 | 0.00 |
| O1 | 4.59 | −0.65 −0.20 4.54 | 0.04 | 0.00 |
| O48 | 4.87 | 2.88 0.40 −3.91 | 0.08 | −0.82 |
| O30 | 4.89 | 2.09 1.25 4.24 | 0.02 | 0.00 |

VASP's levels round the last filled one were these, in eV.

```
 spin component 1
 k-point     1 :       0.2300    0.3530    0.4580
  band No.  band energies     occupation
    413      -1.0077      1.00000
    414      -0.9423      1.00000
    415      -0.8828      1.00000
    416      -0.8463      1.00000
    417      -0.7687      1.00000
    418      -0.6660      0.99983
    419      -0.3860      0.00000
    420      -0.3551      0.00000
    421      -0.3107      0.00000
    422      -0.2931      0.00000
    423      -0.2651      0.00000
    424      -0.2218      0.00000
 spin component 2
 k-point     1 :       0.2300    0.3530    0.4580
  band No.  band energies     occupation
    375      -1.0051      1.00000
    376      -0.9362      1.00000
    377      -0.8751      1.00000
    378      -0.8377      1.00000
    379      -0.7599      1.00000
    380      -0.6546      0.99723
    381      -0.5763      0.00292
    382      -0.5576      0.00002
    383      -0.5280      0.00000
    384      -0.4697      0.00000
    385      -0.4563      0.00000
    386      -0.4456      0.00000
```

The mean potential at the atoms differs from the perfect cell's so that −0.018 eV is added to each, and the perfect cell's highest filled level, −0.709 eV, is taken away. The shares are from VASP's projections on the atoms.

| Spin | Band | Level (eV) | Filling | Atoms spanned | Largest shares |
|---|---|---|---|---|---|
| up | 418 | 0.03 | 1.00 | 16.3 | O42 10%, O39 9%, O66 9% |
| up | 419 | 0.31 | 0.00 | 2.1 | O41 50%, O48 47% |
| down | 380 | 0.04 | 1.00 | 16.3 | O42 10%, O39 9%, O66 8% |
| down | 381 | 0.12 | 0.00 | 16.7 | O68 12%, O71 12%, O44 8% |

E_defect − E_perfect = −1359.4369 − (−1355.9388) = −3.498 eV.

With the second sampling of k the same atoms gave this.

```
   1 F= -.13594651E+04 E0= -.13594651E+04  d E =-.136153E-04  mag=    38.0000
```

There the difference is −1359.4651 − (−1355.9691) = −3.496 eV. The error bar is √(0.002² + 0.017²), which is rounded to 0.02 eV.

Against the pure elements, with E_F = 0, E_f = −3.498 − (−5.676) = 2.18 ± 0.02 eV. It becomes 2.18 − (0.08) = 2.10 eV when Rb-rich and 2.18 − (0.08) = 2.10 eV when Rb-poor.

##### Charge −1

VASP printed this energy after each step of the relaxation, in eV, and then these last iterations.

```
   1 F= -.13593636E+04 E0= -.13593594E+04  d E =-.835043E-02  mag=    37.2019
   1 F= -.13596013E+04 E0= -.13595961E+04  d E =-.135960E+04  mag=    37.1968
   2 F= -.13584957E+04 E0= -.13584894E+04  d E =-.135850E+04  mag=    37.1445
   3 F= -.13596077E+04 E0= -.13596032E+04  d E =-.135961E+04  mag=    37.0791
   4 F= -.13596674E+04 E0= -.13596639E+04  d E =-.135967E+04  mag=    37.0508
   5 F= -.13597771E+04 E0= -.13597737E+04  d E =-.135978E+04  mag=    37.0364
   6 F= -.13598291E+04 E0= -.13598259E+04  d E =-.135983E+04  mag=    37.0138
   7 F= -.13597910E+04 E0= -.13597878E+04  d E =-.135979E+04  mag=    37.0014
   8 F= -.13595811E+04 E0= -.13595779E+04  d E =-.135958E+04  mag=    37.0000
   9 F= -.13593401E+04 E0= -.13593369E+04  d E =-.135934E+04  mag=    37.0000
  10 F= -.13592863E+04 E0= -.13592835E+04  d E =-.135929E+04  mag=    37.0000
  11 F= -.13595030E+04 E0= -.13595000E+04  d E =-.135950E+04  mag=    37.0000
  12 F= -.13596196E+04 E0= -.13596171E+04  d E =-.135962E+04  mag=    37.0000
  13 F= -.13596533E+04 E0= -.13596509E+04  d E =-.135965E+04  mag=    37.0001
   1 F= -.13596555E+04 E0= -.13596528E+04  d E =-.534040E-02  mag=    37.0000
   1 F= -.13594215E+04 E0= -.13594193E+04  d E =-.437555E-02  mag=    35.0231
   1 F= -.13598328E+04 E0= -.13598297E+04  d E =-.619216E-02  mag=    37.0214
   1 F= -.13598678E+04 E0= -.13598648E+04  d E =-.135987E+04  mag=    37.0082
   2 F= -.13598467E+04 E0= -.13598439E+04  d E =-.135985E+04  mag=    37.0095
   3 F= -.13599177E+04 E0= -.13599149E+04  d E =-.135992E+04  mag=    37.0045
   4 F= -.13598708E+04 E0= -.13598682E+04  d E =-.135987E+04  mag=    37.0002
   5 F= -.13599251E+04 E0= -.13599226E+04  d E =-.135993E+04  mag=    37.0021
   6 F= -.13598931E+04 E0= -.13598911E+04  d E =-.135989E+04  mag=    37.0008
   7 F= -.13599291E+04 E0= -.13599270E+04  d E =-.135993E+04  mag=    37.0002
   8 F= -.13598942E+04 E0= -.13598927E+04  d E =-.135989E+04  mag=    37.0000
   9 F= -.13599284E+04 E0= -.13599266E+04  d E =-.135993E+04  mag=    37.0000
  10 F= -.13599172E+04 E0= -.13599160E+04  d E =-.135992E+04  mag=    37.0000
  11 F= -.13599311E+04 E0= -.13599298E+04  d E =-.135993E+04  mag=    37.0000
  12 F= -.13599329E+04 E0= -.13599317E+04  d E =-.135993E+04  mag=    37.0000
  13 F= -.13599368E+04 E0= -.13599356E+04  d E =-.135994E+04  mag=    37.0000
  14 F= -.13599440E+04 E0= -.13599429E+04  d E =-.135994E+04  mag=    37.0000
  15 F= -.13599497E+04 E0= -.13599487E+04  d E =-.135995E+04  mag=    37.0000
  16 F= -.13599522E+04 E0= -.13599512E+04  d E =-.135995E+04  mag=    37.0000
  17 F= -.13593381E+04 E0= -.13593368E+04  d E =-.135934E+04  mag=    37.0009
  18 F= -.13598637E+04 E0= -.13598626E+04  d E =-.135986E+04  mag=    37.0000
   1 F= -.13599555E+04 E0= -.13599545E+04  d E =-.200179E-02  mag=    37.0000
   1 F= -.13599561E+04 E0= -.13599551E+04  d E =-.196255E-02  mag=    37.0000
   1 F= -.13599604E+04 E0= -.13599594E+04  d E =-.135996E+04  mag=    37.0000
   2 F= -.13599655E+04 E0= -.13599645E+04  d E =-.135997E+04  mag=    37.0000
   3 F= -.13599605E+04 E0= -.13599596E+04  d E =-.135996E+04  mag=    37.0000
   4 F= -.13599665E+04 E0= -.13599657E+04  d E =-.135997E+04  mag=    37.0000
   5 F= -.13599525E+04 E0= -.13599517E+04  d E =-.135995E+04  mag=    37.0000
   6 F= -.13599688E+04 E0= -.13599680E+04  d E =-.135997E+04  mag=    37.0000
   7 F= -.13599600E+04 E0= -.13599592E+04  d E =-.135996E+04  mag=    37.0000
   8 F= -.13599508E+04 E0= -.13599501E+04  d E =-.135995E+04  mag=    37.0000
   9 F= -.13599585E+04 E0= -.13599578E+04  d E =-.135996E+04  mag=    37.0000
  10 F= -.13599647E+04 E0= -.13599640E+04  d E =-.135996E+04  mag=    37.0000
  11 F= -.13599640E+04 E0= -.13599633E+04  d E =-.135996E+04  mag=    37.0000
  12 F= -.13599748E+04 E0= -.13599742E+04  d E =-.135997E+04  mag=    37.0000
  13 F= -.13596934E+04 E0= -.13596928E+04  d E =-.135969E+04  mag=    37.0000
   1 F= -.13599772E+04 E0= -.13599766E+04  d E =-.130783E-02  mag=    37.0000
   1 F= -.13598019E+04 E0= -.13598015E+04  d E =-.862612E-03  mag=    37.0000
   1 F= -.13599657E+04 E0= -.13599652E+04  d E =-.102162E-02  mag=    37.0000
   1 F= -.13599728E+04 E0= -.13599724E+04  d E =-.984056E-03  mag=    37.0000
   1 F= -.13599826E+04 E0= -.13599821E+04  d E =-.820001E-03  mag=    37.0000
   1 F= -.13599877E+04 E0= -.13599872E+04  d E =-.843762E-03  mag=    37.0000
   1 F= -.13599927E+04 E0= -.13599923E+04  d E =-.871204E-03  mag=    37.0000
   1 F= -.13599921E+04 E0= -.13599916E+04  d E =-.833339E-03  mag=    37.0000
   1 F= -.13599944E+04 E0= -.13599941E+04  d E =-.704375E-03  mag=    37.0000
   1 F= -.13599975E+04 E0= -.13599972E+04  d E =-.662135E-03  mag=    37.0000
   1 F= -.13599978E+04 E0= -.13599975E+04  d E =-.581047E-03  mag=    37.0000
   1 F= -.13599920E+04 E0= -.13599917E+04  d E =-.555071E-03  mag=    37.0000
   1 F= -.13600003E+04 E0= -.13599999E+04  d E =-.688077E-03  mag=    37.0000
   1 F= -.13599269E+04 E0= -.13599266E+04  d E =-.527562E-03  mag=    37.0000
   1 F= -.13600053E+04 E0= -.13600051E+04  d E =-.475265E-03  mag=    37.0000
   1 F= -.13599482E+04 E0= -.13599480E+04  d E =-.396150E-03  mag=    37.0000
   1 F= -.13600036E+04 E0= -.13600034E+04  d E =-.449079E-03  mag=    37.0000
   1 F= -.13600014E+04 E0= -.13600012E+04  d E =-.376679E-03  mag=    37.0000

       N       E                     dE             d eps       ncg     rms          rms(c)
DAV:   1    -0.136000135126E+04   -0.13600E+04   -0.37405E-03  1065   0.186E-01    0.213E-01
DAV:   2    -0.136000141241E+04   -0.61157E-04   -0.55620E-04   960   0.157E-01    0.243E-01
DAV:   3    -0.136000139425E+04    0.18164E-04   -0.34917E-04   960   0.116E-01
   1 F= -.13600014E+04 E0= -.13600012E+04  d E =-.376679E-03  mag=    37.0000

  free  energy   TOTEN  =     -1360.00139425 eV
  energy  without entropy=    -1360.00101757  energy(sigma->0) =    -1360.00120591
```

It started from PET-OMat's structure, with the bonds round one or two ions bent to hold the extra charge, slightly shaken. In 68 steps F fell by 0.64 eV, E0 ended at −1360.0012 eV, and the largest force ended at 0.106 eV/Å. The cell's moment is 37.00 μB, against 36.00 without the defect. The last 32 of those steps, a run of their own, and the second sampling of k took 274 min of wall time on 60 CPU cores.

Its atoms are O 1 to 73, Cl 74 to 91, Rb 92 to 109 and Er 110 to 121. These are the relaxed atoms nearest to the defect, and any others that moved far, with the moments that VASP found in their spheres.

| Atom | From the defect (Å) | Offset x, y, z (Å) | Moved (Å) | Moment (μB) |
|---|---|---|---|---|
| O73 (the defect's) | 0.00 | 0.00 0.00 0.00 |  | 1.30 |
| Cl74 | 2.53 | 0.94 1.76 −1.55 | 0.15 | 0.18 |
| Cl82 | 2.66 | 1.60 −0.99 1.88 | 0.11 | 0.10 |
| Rb97 | 2.76 | 1.37 −1.69 −1.70 | 0.35 | −0.01 |
| Cl77 | 2.80 | −1.86 −1.81 −1.05 | 0.05 | 0.10 |
| Rb94 | 2.89 | −2.22 1.51 −1.05 | 0.08 | 0.00 |
| Rb95 | 2.98 | −1.55 −1.37 2.15 | 0.06 | 0.00 |
| Rb105 | 3.19 | 1.30 2.30 1.79 | 0.12 | 0.00 |
| Cl84 | 3.52 | −1.81 1.99 2.26 | 0.08 | 0.00 |
| O21 | 3.93 | −0.49 −0.39 −3.88 | 0.06 | 0.79 |
| Rb100 | 4.50 | 4.11 1.47 −1.07 | 0.10 | 0.00 |
| O1 | 4.57 | −0.63 −0.14 4.52 | 0.05 | 0.00 |
| O48 | 4.88 | 2.91 0.38 −3.90 | 0.16 | −0.81 |
| O30 | 4.90 | 2.10 1.31 4.23 | 0.02 | 0.00 |
| O36 | 5.72 | 2.90 −2.75 −4.10 | 0.33 | 0.82 |

VASP's levels round the last filled one were these, in eV.

```
 spin component 1
 k-point     1 :       0.2300    0.3530    0.4580
  band No.  band energies     occupation
    413      -1.1517      1.00000
    414      -1.0884      1.00000
    415      -1.0310      1.00000
    416      -0.9921      1.00000
    417      -0.9127      1.00000
    418      -0.8159      1.00000
    419      -0.3067      0.00000
    420      -0.2466      0.00000
    421      -0.2149      0.00000
    422      -0.2116      0.00000
    423      -0.1604      0.00000
    424      -0.1289      0.00000
 spin component 2
 k-point     1 :       0.2300    0.3530    0.4580
  band No.  band energies     occupation
    376      -1.0886      1.00000
    377      -1.0297      1.00000
    378      -0.9907      1.00000
    379      -0.9110      1.00000
    380      -0.8131      1.00000
    381      -0.4708      0.99544
    382      -0.3971      0.00456
    383      -0.3621      0.00000
    384      -0.2439      0.00000
    385      -0.2197      0.00000
    386      -0.2084      0.00000
    387      -0.1889      0.00000
```

The mean potential at the atoms differs from the perfect cell's so that −0.070 eV is added to each, and the perfect cell's highest filled level, −0.709 eV, is taken away. The shares are from VASP's projections on the atoms.

| Spin | Band | Level (eV) | Filling | Atoms spanned | Largest shares |
|---|---|---|---|---|---|
| up | 418 | −0.18 | 1.00 | 16.4 | O39 9%, O42 9%, O63 9% |
| up | 419 | 0.33 | 0.00 | 2.1 | O41 51%, O48 47% |
| down | 381 | 0.17 | 1.00 | 28.9 | O44 5%, O45 5%, O47 5% |
| down | 382 | 0.24 | 0.00 | 26.3 | O71 7%, O68 7%, O47 6% |

The defect, or an ion beside it, has given up one or more of the electrons that its nominal charge would keep. The orbital that holds the electron, or part of it, spans 28.9 atoms and lies near the conduction band's edge, so the electron has gone to the band. From this start the defect doesn't localise that carrier, so this isn't counted as a charge state of its own. The carrier is taken as free, which leaves out any weaker binding.

##### Its transition levels

Of these states, that at +1 is lowest for every Fermi level in the gap. This leaves out charge −2, for which no run reached a usable energy, and which could add a level.

#### The O-on-Cl antisite, on site Cl2

##### Charge +1

VASP printed this energy after each step of the relaxation, in eV, and then these last iterations.

```
   1 F= -.13519579E+04 E0= -.13519571E+04  d E =-.157797E-02  mag=    36.4341
   1 F= -.13524090E+04 E0= -.13524090E+04  d E =-.135241E+04  mag=    36.0000
   2 F= -.13524567E+04 E0= -.13524556E+04  d E =-.135246E+04  mag=    35.9286
   3 F= -.13524943E+04 E0= -.13524943E+04  d E =-.135249E+04  mag=    36.0000
   4 F= -.13525791E+04 E0= -.13525791E+04  d E =-.135258E+04  mag=    36.0000
   5 F= -.13526903E+04 E0= -.13526903E+04  d E =-.135269E+04  mag=    36.0000
   6 F= -.13526298E+04 E0= -.13526298E+04  d E =-.135263E+04  mag=    36.0000
   7 F= -.13527885E+04 E0= -.13527885E+04  d E =-.135279E+04  mag=    36.0000
   8 F= -.13527149E+04 E0= -.13527149E+04  d E =-.135271E+04  mag=    36.0000
   9 F= -.13528303E+04 E0= -.13528303E+04  d E =-.135283E+04  mag=    36.0000
  10 F= -.13527721E+04 E0= -.13527721E+04  d E =-.135277E+04  mag=    36.0000
  11 F= -.13528843E+04 E0= -.13528843E+04  d E =-.135288E+04  mag=    36.0000
  12 F= -.13528491E+04 E0= -.13528491E+04  d E =-.135285E+04  mag=    36.0000
  13 F= -.13528979E+04 E0= -.13528979E+04  d E =-.135290E+04  mag=    36.0000
  14 F= -.13528882E+04 E0= -.13528882E+04  d E =-.135289E+04  mag=    36.0000
  15 F= -.13528887E+04 E0= -.13528887E+04  d E =-.135289E+04  mag=    36.0000
  16 F= -.13528825E+04 E0= -.13528825E+04  d E =-.135288E+04  mag=    36.0000
  17 F= -.13528705E+04 E0= -.13528705E+04  d E =-.135287E+04  mag=    36.0000
  18 F= -.13528408E+04 E0= -.13528408E+04  d E =-.135284E+04  mag=    36.0000
  19 F= -.13529000E+04 E0= -.13529000E+04  d E =-.135290E+04  mag=    36.0000
  20 F= -.13528655E+04 E0= -.13528655E+04  d E =-.135287E+04  mag=    36.0000
   1 F= -.13529014E+04 E0= -.13529014E+04  d E =-.265200E-17  mag=    36.0000

       N       E                     dE             d eps       ncg     rms          rms(c)
DAV:   1    -0.135290132967E+04   -0.13529E+04   -0.73246E-04   920   0.128E-01    0.737E-02
DAV:   2    -0.135290135906E+04   -0.29389E-04   -0.39546E-04   920   0.156E-01    0.568E-02
DAV:   3    -0.135290138442E+04   -0.25361E-04   -0.28199E-04   880   0.922E-02
   1 F= -.13529014E+04 E0= -.13529014E+04  d E =-.265200E-17  mag=    36.0000

  free  energy   TOTEN  =     -1352.90138442 eV
  energy  without entropy=    -1352.90138442  energy(sigma->0) =    -1352.90138442
```

It started from the perfect crystal's positions, slightly shaken. In 22 steps F fell by 0.94 eV, E0 ended at −1352.9014 eV, and the largest force ended at 0.133 eV/Å. The cell's moment is 36.00 μB, against 36.00 without the defect. The relaxation and the second sampling of k took 273 min of wall time on 16 CPU cores.

Its atoms are O 1 to 73, Cl 74 to 90, Rb 91 to 108 and Er 109 to 120. These are the relaxed atoms nearest to the defect, and any others that moved far, with the moments that VASP found in their spheres.

| Atom | From the defect (Å) | Offset x, y, z (Å) | Moved (Å) | Moment (μB) |
|---|---|---|---|---|
| O25 (the defect's) | 0.00 | 0.00 0.00 0.00 | 0.52 | 0.74 |
| Er112 | 2.25 | 0.01 −0.39 −2.21 | 0.20 | −0.01 |
| Rb101 | 2.98 | 2.97 0.15 0.23 | 0.15 | 0.00 |
| O15 | 3.05 | −1.69 0.97 −2.34 | 0.22 | −0.40 |
| O3 | 3.08 | −0.56 −2.41 −1.82 | 0.10 | 0.02 |
| Rb97 | 3.10 | −0.82 2.95 0.48 | 0.07 | 0.01 |
| Rb95 | 3.14 | −3.13 0.13 0.16 | 0.14 | 0.00 |
| O2 | 3.29 | 1.22 1.80 −2.47 | 0.06 | 0.01 |
| O14 | 3.29 | 2.23 −1.02 −2.19 | 0.11 | 0.00 |
| Rb91 | 3.57 | 0.23 −3.53 0.53 | 0.08 | 0.00 |
| O20 | 3.71 | −2.07 1.14 2.86 | 0.04 | 0.80 |
| O22 | 3.72 | 1.86 −1.30 2.94 | 0.09 | 0.81 |
| O8 | 3.74 | −1.37 −2.06 2.81 | 0.13 | 0.82 |
| O7 | 3.89 | 1.30 1.97 3.09 | 0.01 | 0.83 |

VASP's levels round the last filled one were these, in eV.

```
 spin component 1
 k-point     1 :       0.2300    0.3530    0.4580
  band No.  band energies     occupation
    408      -1.4538      1.00000
    409      -1.3676      1.00000
    410      -1.2002      1.00000
    411      -1.1616      1.00000
    412      -1.0557      1.00000
    413      -0.9398      1.00000
    414      -0.1991      0.00000
    415      -0.1783      0.00000
    416      -0.1297      0.00000
    417      -0.1130      0.00000
    418      -0.0906      0.00000
    419      -0.0413      0.00000
 spin component 2
 k-point     1 :       0.2300    0.3530    0.4580
  band No.  band energies     occupation
    372      -1.4651      1.00000
    373      -1.3656      1.00000
    374      -1.2144      1.00000
    375      -1.1785      1.00000
    376      -1.0511      1.00000
    377      -0.9353      1.00000
    378      -0.6370      0.00000
    379      -0.5708      0.00000
    380      -0.5144      0.00000
    381      -0.5071      0.00000
    382      -0.4411      0.00000
    383      -0.4229      0.00000
```

The mean potential at the atoms differs from the perfect cell's so that +0.077 eV is added to each, and the perfect cell's highest filled level, −0.709 eV, is taken away. The shares are from VASP's projections on the atoms.

| Spin | Band | Level (eV) | Filling | Atoms spanned | Largest shares |
|---|---|---|---|---|---|
| up | 413 | −0.15 | 1.00 | 9.5 | O40 21%, O43 13%, O67 13% |
| up | 414 | 0.59 | 0.00 | 2.2 | O17 49%, O24 46% |
| down | 377 | −0.15 | 1.00 | 9.7 | O40 21%, O43 13%, O67 13% |
| down | 378 | 0.15 | 0.00 | 3 | O23 42%, O20 39%, O7 3% |

VASP's potentials at the atoms were these, in eV.

```
       1 -79.8307       2 -79.8159       3 -77.3632       4 -83.3594       5 -83.2886
       6 -77.2734       7 -83.5292       8 -83.5506       9 -83.3735      10 -83.4345
      11 -83.5421      12 -83.3116      13 -79.8178      14 -79.8980      15 -78.0638
      16 -83.3234      17 -83.4540      18 -78.0692      19 -83.6642      20 -83.8300
      21 -83.3336      22 -83.6583      23 -83.8345      24 -83.4633      25 -78.1237
      26 -79.7496      27 -79.6859      28 -77.2157      29 -83.3889      30 -83.2883
      31 -77.0971      32 -83.3922      33 -83.3496      34 -83.3990      35 -83.5259
      36 -83.3459      37 -83.3135      38 -79.6807      39 -79.7724      40 -76.8259
      41 -83.2481      42 -83.4343      43 -76.9720      44 -83.3720      45 -83.6727
      46 -83.2559      47 -83.3771      48 -83.6686      49 -83.4427      50 -79.9395
      51 -79.8718      52 -77.0783      53 -83.3360      54 -83.2413      55 -77.2756
      56 -83.4442      57 -83.3014      58 -83.3479      59 -83.3868      60 -83.2940
      61 -83.2667      62 -79.7861      63 -79.8337      64 -77.0051      65 -83.2467
      66 -83.3831      67 -76.8694      68 -83.3770      69 -83.6717      70 -83.2553
      71 -83.3833      72 -83.6684      73 -83.3921      74 -97.4015      75 -98.1712
      76 -97.4898      77 -98.0333      78 -98.1588      79 -97.4101      80 -97.9253
      81 -97.9438      82 -97.4655      83 -98.2201      84 -97.9988      85 -97.4221
      86 -97.9055      87 -97.9796      88 -97.4646      89 -97.9855      90 -97.9489
      91 -16.8827      92 -16.4146      93 -16.8665      94 -16.6278      95 -17.0897
      96 -16.8390      97 -16.7952      98 -16.4342      99 -16.8566     100 -16.5156
     101 -16.9929     102 -16.8173     103 -16.5990     104 -16.3890     105 -16.8791
     106 -16.5496     107 -16.9563     108 -16.8369     109 -40.8285     110 -40.6571
     111 -40.6284     112 -40.2748     113 -40.5478     114 -40.8344     115 -40.3298
     116 -40.3876     117 -40.4730     118 -40.4732     119 -40.4538     120 -40.3661
```

The point-charge model gives +0.216 eV for the images. Beyond 4.92 Å the 91 far atoms' potentials differ from the model's by +0.072 V, with a scatter of 0.124 V. So E_corr = 0.216 − (+1)(0.072) = +0.145 eV.

E_defect − E_perfect = −1352.9014 − (−1355.9388) = 3.037 eV.

With the second sampling of k the same atoms gave this.

```
   1 F= -.13529309E+04 E0= -.13529309E+04  d E =-.142354E-11  mag=    36.0000
```

There the difference is −1352.9309 − (−1355.9691) = 3.038 eV. The error bar is √(0.001² + 0.136² + 0.006²), which is rounded to 0.14 eV.

Against the pure elements, with E_F = 0, E_f = 3.037 + (0.145) + (−5.951) − (−5.676) + (+1)(−0.704) = 2.20 ± 0.14 eV. It becomes 2.20 + (−1.25) − (0.08) = 0.87 eV when Rb-rich and 2.20 + (−0.17) − (0.08) = 1.95 eV when Rb-poor.

##### Charge 0

VASP printed this energy after each step of the relaxation, in eV, and then these last iterations.

```
   1 F= -.13532704E+04 E0= -.13532685E+04  d E =-.388294E-02  mag=    37.0000
   1 F= -.13532849E+04 E0= -.13532822E+04  d E =-.135328E+04  mag=    37.0000
   2 F= -.13532420E+04 E0= -.13532399E+04  d E =-.135324E+04  mag=    37.0000
   3 F= -.13533263E+04 E0= -.13533238E+04  d E =-.135333E+04  mag=    37.0000
   4 F= -.13533257E+04 E0= -.13533241E+04  d E =-.135333E+04  mag=    37.0000
   5 F= -.13531542E+04 E0= -.13531531E+04  d E =-.135315E+04  mag=    37.0000
   6 F= -.13533676E+04 E0= -.13533663E+04  d E =-.135337E+04  mag=    37.0000
   7 F= -.13531744E+04 E0= -.13531710E+04  d E =-.135317E+04  mag=    37.0000
   8 F= -.13533906E+04 E0= -.13533887E+04  d E =-.135339E+04  mag=    37.0000
   9 F= -.13532140E+04 E0= -.13532111E+04  d E =-.135321E+04  mag=    37.0000
  10 F= -.13533868E+04 E0= -.13533842E+04  d E =-.135339E+04  mag=    37.0000
  11 F= -.13532672E+04 E0= -.13532647E+04  d E =-.135327E+04  mag=    37.0000
  12 F= -.13534064E+04 E0= -.13534045E+04  d E =-.135341E+04  mag=    37.0000
  13 F= -.13533813E+04 E0= -.13533806E+04  d E =-.135338E+04  mag=    37.0000
  14 F= -.13534267E+04 E0= -.13534250E+04  d E =-.135343E+04  mag=    37.0000
  15 F= -.13534061E+04 E0= -.13534050E+04  d E =-.135341E+04  mag=    37.0000
  16 F= -.13534386E+04 E0= -.13534373E+04  d E =-.135344E+04  mag=    37.0000
  17 F= -.13534373E+04 E0= -.13534360E+04  d E =-.135344E+04  mag=    37.0000
  18 F= -.13534393E+04 E0= -.13534384E+04  d E =-.135344E+04  mag=    37.0000
  19 F= -.13528284E+04 E0= -.13528273E+04  d E =-.135283E+04  mag=    37.0000
  20 F= -.13534171E+04 E0= -.13534158E+04  d E =-.135342E+04  mag=    37.0000
  21 F= -.13532045E+04 E0= -.13532038E+04  d E =-.135320E+04  mag=    36.9999
  22 F= -.13533952E+04 E0= -.13533947E+04  d E =-.135340E+04  mag=    37.0000
   1 F= -.13534209E+04 E0= -.13534204E+04  d E =-.108710E-02  mag=    37.0000
   1 F= -.13534415E+04 E0= -.13534402E+04  d E =-.264447E-02  mag=    37.0000

       N       E                     dE             d eps       ncg     rms          rms(c)
DAV:   1    -0.135344142879E+04   -0.13534E+04   -0.58392E-03  1144   0.279E-01    0.232E-01
DAV:   2    -0.135344153041E+04   -0.10162E-03   -0.83302E-04   928   0.207E-01    0.261E-01
DAV:   3    -0.135344153720E+04   -0.67926E-05   -0.57171E-04   880   0.147E-01
   1 F= -.13534415E+04 E0= -.13534402E+04  d E =-.264447E-02  mag=    37.0000

  free  energy   TOTEN  =     -1353.44153720 eV
  energy  without entropy=    -1353.43889273  energy(sigma->0) =    -1353.44021497
```

It started from PET-OMat's structure, slightly shaken. In 25 steps F fell by 0.17 eV, E0 ended at −1353.4402 eV, and the largest force ended at 0.222 eV/Å. The cell's moment is 37.00 μB, against 36.00 without the defect. The relaxation took 450 min of wall time on 16 CPU cores.

Its atoms are O 1 to 73, Cl 74 to 90, Rb 91 to 108 and Er 109 to 120. These are the relaxed atoms nearest to the defect, and any others that moved far, with the moments that VASP found in their spheres.

| Atom | From the defect (Å) | Offset x, y, z (Å) | Moved (Å) | Moment (μB) |
|---|---|---|---|---|
| O25 (the defect's) | 0.00 | 0.00 0.00 0.00 | 0.55 | 0.75 |
| Er112 | 2.26 | 0.02 −0.30 −2.24 | 0.05 | −0.03 |
| O15 | 2.85 | −1.49 1.25 −2.09 | 0.05 | 0.07 |
| Rb95 | 3.01 | −2.99 0.20 0.24 | 0.16 | 0.00 |
| O3 | 3.03 | −0.41 −2.38 −1.83 | 0.04 | 0.03 |
| Rb101 | 3.03 | 3.01 0.30 0.20 | 0.20 | 0.00 |
| Rb97 | 3.07 | −0.70 2.96 0.47 | 0.17 | 0.01 |
| O14 | 3.29 | 2.28 −0.96 −2.17 | 0.02 | 0.00 |
| O2 | 3.38 | 1.42 1.90 −2.40 | 0.03 | 0.00 |
| O22 | 3.41 | 1.74 −1.08 2.72 | 0.49 | 0.81 |
| Rb91 | 3.46 | 0.35 −3.40 0.53 | 0.02 | 0.00 |
| O8 | 3.57 | −1.21 −1.85 2.81 | 0.24 | 0.82 |
| O20 | 3.62 | −1.82 1.23 2.88 | 0.16 | 0.78 |
| O7 | 3.85 | 1.29 1.94 3.07 | 0.21 | 0.83 |

VASP's levels round the last filled one were these, in eV.

```
 spin component 1
 k-point     1 :       0.2300    0.3530    0.4580
  band No.  band energies     occupation
    409      -1.0950      1.00000
    410      -1.0303      1.00000
    411      -0.9687      1.00000
    412      -0.9230      1.00000
    413      -0.8500      1.00000
    414      -0.7524      0.99999
    415      -0.3906      0.00000
    416      -0.3853      0.00000
    417      -0.3759      0.00000
    418      -0.3059      0.00000
    419      -0.2978      0.00000
    420      -0.2869      0.00000
 spin component 2
 k-point     1 :       0.2300    0.3530    0.4580
  band No.  band energies     occupation
    372      -1.0667      1.00000
    373      -1.0002      1.00000
    374      -0.9221      1.00000
    375      -0.8693      1.00000
    376      -0.8108      1.00000
    377      -0.7146      0.95745
    378      -0.6651      0.03751
    379      -0.6539      0.00505
    380      -0.6209      0.00000
    381      -0.6039      0.00000
    382      -0.5279      0.00000
    383      -0.5065      0.00000
```

The mean potential at the atoms differs from the perfect cell's so that +0.042 eV is added to each, and the perfect cell's highest filled level, −0.709 eV, is taken away. The shares are from VASP's projections on the atoms.

| Spin | Band | Level (eV) | Filling | Atoms spanned | Largest shares |
|---|---|---|---|---|---|
| up | 414 | 0.00 | 1.00 | 15.9 | O64 11%, O67 10%, O40 8% |
| up | 415 | 0.36 | 0.00 | 3.7 | O17 36%, O24 34%, O66 12% |
| down | 377 | 0.04 | 0.96 | 17.4 | O15 10%, O64 9%, O67 8% |
| down | 378 | 0.09 | 0.04 | 5.2 | O23 31%, O20 30%, O21 3% |

E_defect − E_perfect = −1353.4402 − (−1355.9388) = 2.499 eV.

The error bar lacks the part for the sampling of k, which wasn't measured. The error bar is √(0.000² + 0.006²), which is rounded to 0.01 eV.

Against the pure elements, with E_F = 0, E_f = 2.499 + (−5.951) − (−5.676) = 2.22 ± 0.01 eV. It becomes 2.22 + (−1.25) − (0.08) = 0.89 eV when Rb-rich and 2.22 + (−0.17) − (0.08) = 1.98 eV when Rb-poor.

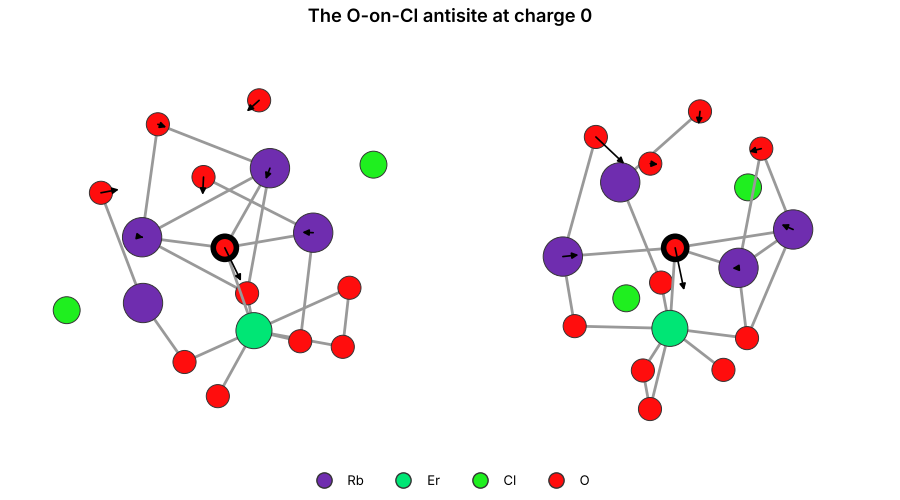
The relaxed atoms within 4.3 Å of the O-on-Cl antisite at charge 0, in two views. The defect's own atom has a thick black ring. An arrow starts at an atom's new place and shows the move that brought it there, 2 times enlarged, where that is over 0.1 Å.

##### Charge −1

VASP printed this energy after each step of the relaxation, in eV, and then these last iterations.

```
   1 F= -.13533437E+04 E0= -.13533388E+04  d E =-.965987E-02  mag=    36.0906
   1 F= -.13537352E+04 E0= -.13537306E+04  d E =-.135374E+04  mag=    36.0429
   2 F= -.13537873E+04 E0= -.13537834E+04  d E =-.135379E+04  mag=    36.0054
   3 F= -.13537951E+04 E0= -.13537916E+04  d E =-.135380E+04  mag=    36.0001
   4 F= -.13538588E+04 E0= -.13538554E+04  d E =-.135386E+04  mag=    36.0000
   5 F= -.13537275E+04 E0= -.13537243E+04  d E =-.135373E+04  mag=    36.0000
   6 F= -.13539245E+04 E0= -.13539212E+04  d E =-.135392E+04  mag=    36.0000
   7 F= -.13539148E+04 E0= -.13539118E+04  d E =-.135391E+04  mag=    36.0000
   8 F= -.13539113E+04 E0= -.13539084E+04  d E =-.135391E+04  mag=    36.0000
   9 F= -.13539674E+04 E0= -.13539648E+04  d E =-.135397E+04  mag=    36.0000
  10 F= -.13539585E+04 E0= -.13539558E+04  d E =-.135396E+04  mag=    36.0000
  11 F= -.13539840E+04 E0= -.13539815E+04  d E =-.135398E+04  mag=    36.0000
  12 F= -.13539712E+04 E0= -.13539689E+04  d E =-.135397E+04  mag=    36.0000
  13 F= -.13539657E+04 E0= -.13539635E+04  d E =-.135397E+04  mag=    36.0000
  14 F= -.13539485E+04 E0= -.13539463E+04  d E =-.135395E+04  mag=    36.0000
   1 F= -.13539516E+04 E0= -.13539496E+04  d E =-.404722E-02  mag=    36.0000
   1 F= -.13539882E+04 E0= -.13539865E+04  d E =-.341502E-02  mag=    36.0000
   1 F= -.13539886E+04 E0= -.13539862E+04  d E =-.475960E-02  mag=    36.0000
   1 F= -.13538363E+04 E0= -.13538341E+04  d E =-.135384E+04  mag=    36.0000
   2 F= -.13540008E+04 E0= -.13539984E+04  d E =-.135400E+04  mag=    36.0000
   3 F= -.13540071E+04 E0= -.13540050E+04  d E =-.135401E+04  mag=    36.0000
   4 F= -.13540047E+04 E0= -.13540027E+04  d E =-.135400E+04  mag=    36.0000
   5 F= -.13540092E+04 E0= -.13540074E+04  d E =-.135401E+04  mag=    36.0000
   6 F= -.13540084E+04 E0= -.13540067E+04  d E =-.135401E+04  mag=    36.0000
   7 F= -.13539787E+04 E0= -.13539773E+04  d E =-.135398E+04  mag=    36.0000
   8 F= -.13540236E+04 E0= -.13540220E+04  d E =-.135402E+04  mag=    36.0000
   9 F= -.13539674E+04 E0= -.13539661E+04  d E =-.135397E+04  mag=    36.0000
  10 F= -.13540317E+04 E0= -.13540303E+04  d E =-.135403E+04  mag=    36.0000
  11 F= -.13540298E+04 E0= -.13540289E+04  d E =-.135403E+04  mag=    36.0000
  12 F= -.13540372E+04 E0= -.13540362E+04  d E =-.135404E+04  mag=    36.0000
  13 F= -.13540292E+04 E0= -.13540283E+04  d E =-.135403E+04  mag=    36.0000
  14 F= -.13540172E+04 E0= -.13540164E+04  d E =-.135402E+04  mag=    36.0000
  15 F= -.13534946E+04 E0= -.13534942E+04  d E =-.135349E+04  mag=    36.0000
  16 F= -.13540171E+04 E0= -.13540165E+04  d E =-.135402E+04  mag=    36.0000
  17 F= -.13539767E+04 E0= -.13539762E+04  d E =-.135398E+04  mag=    36.0000
   1 F= -.13540207E+04 E0= -.13540199E+04  d E =-.156608E-02  mag=    36.0000
   1 F= -.13540398E+04 E0= -.13540387E+04  d E =-.227602E-02  mag=    36.0000

       N       E                     dE             d eps       ncg     rms          rms(c)
DAV:   1    -0.135403969542E+04   -0.13540E+04   -0.95144E-03  1088   0.236E-01    0.361E-01
DAV:   2    -0.135403988715E+04   -0.19172E-03   -0.10117E-03   896   0.178E-01    0.431E-01
DAV:   3    -0.135403980109E+04    0.86060E-04   -0.50487E-04   880   0.149E-01
   1 F= -.13540398E+04 E0= -.13540387E+04  d E =-.227602E-02  mag=    36.0000

  free  energy   TOTEN  =     -1354.03980109 eV
  energy  without entropy=    -1354.03752507  energy(sigma->0) =    -1354.03866308
```

It started from the perfect crystal's positions, slightly shaken. In 37 steps F fell by 0.70 eV, E0 ended at −1354.0387 eV, and the largest force ended at 0.203 eV/Å. The cell's moment is 36.00 μB, against 36.00 without the defect. The last 20 of those steps, a run of their own, and the second sampling of k took 438 min of wall time on 16 CPU cores.

Its atoms are O 1 to 73, Cl 74 to 90, Rb 91 to 108 and Er 109 to 120. These are the relaxed atoms nearest to the defect, and any others that moved far, with the moments that VASP found in their spheres.

| Atom | From the defect (Å) | Offset x, y, z (Å) | Moved (Å) | Moment (μB) |
|---|---|---|---|---|
| O25 (the defect's) | 0.00 | 0.00 0.00 0.00 | 0.53 | 0.73 |
| Er112 | 2.26 | −0.03 −0.09 −2.25 | 0.05 | −0.03 |
| O3 | 2.87 | −0.47 −2.16 −1.83 | 0.05 | 0.04 |
| Rb101 | 3.00 | 2.96 0.42 0.24 | 0.24 | 0.00 |
| O15 | 3.01 | −1.54 1.46 −2.14 | 0.02 | 0.02 |
| Rb95 | 3.06 | −3.02 0.39 0.23 | 0.20 | 0.00 |
| Rb91 | 3.16 | 0.30 −3.09 0.60 | 0.12 | 0.01 |
| O14 | 3.23 | 2.24 −0.74 −2.21 | 0.04 | 0.00 |
| Rb97 | 3.33 | −0.77 3.20 0.47 | 0.15 | 0.01 |
| O2 | 3.49 | 1.37 2.11 −2.43 | 0.02 | 0.01 |
| O8 | 3.52 | −1.30 −1.65 2.82 | 0.19 | 0.81 |
| O22 | 3.67 | 1.92 −0.96 2.98 | 0.13 | 0.79 |
| O20 | 3.76 | −1.97 1.50 2.83 | 0.07 | 0.76 |
| O7 | 4.08 | 1.29 2.31 3.10 | 0.10 | 0.80 |

VASP's levels round the last filled one were these, in eV.

```
 spin component 1
 k-point     1 :       0.2300    0.3530    0.4580
  band No.  band energies     occupation
    409      -1.1974      1.00000
    410      -1.1275      1.00000
    411      -1.0653      1.00000
    412      -1.0318      1.00000
    413      -0.9561      1.00000
    414      -0.8517      1.00000
    415      -0.3377      0.00000
    416      -0.3138      0.00000
    417      -0.3052      0.00000
    418      -0.2534      0.00000
    419      -0.2292      0.00000
    420      -0.2225      0.00000
 spin component 2
 k-point     1 :       0.2300    0.3530    0.4580
  band No.  band energies     occupation
    373      -1.1162      1.00000
    374      -1.0479      1.00000
    375      -1.0064      1.00000
    376      -0.9256      1.00000
    377      -0.8414      1.00000
    378      -0.5148      0.96323
    379      -0.4641      0.03677
    380      -0.4247      0.00000
    381      -0.3047      0.00000
    382      -0.2978      0.00000
    383      -0.2867      0.00000
    384      -0.2626      0.00000
```

The mean potential at the atoms differs from the perfect cell's so that −0.008 eV is added to each, and the perfect cell's highest filled level, −0.709 eV, is taken away. The shares are from VASP's projections on the atoms.

| Spin | Band | Level (eV) | Filling | Atoms spanned | Largest shares |
|---|---|---|---|---|---|
| up | 414 | −0.15 | 1.00 | 15.9 | O15 11%, O18 10%, O43 9% |
| up | 415 | 0.36 | 0.00 | 2.2 | O66 49%, O73 46% |
| down | 378 | 0.19 | 0.96 | 29.9 | O69 5%, O20 5%, O72 5% |
| down | 379 | 0.24 | 0.04 | 23.9 | O48 9%, O45 8%, O72 6% |

The orbital that holds the electron, or part of it, spans 29.9 atoms and lies near the conduction band's edge, so the electron has gone to the band. From this start the defect doesn't localise that carrier, so this isn't counted as a charge state of its own. The carrier is taken as free, which leaves out any weaker binding.

##### Its transition levels

Its lowest states cross where E_F = (2.22 − (2.20))/1 = 0.02 eV, from +1 to 0.

### All the formation energies

| Defect | Charge | Rb-rich (eV) | Rb-poor (eV) | Error bar (eV) |
|---|---|---|---|---|
| Rb-on-Er antisite | +1 | 1.28 | 2.37 | 0.16 |
| Rb-on-Er antisite | 0 | 1.06 | 2.14 | 0.02 |
| Er vacancy | +1 | 2.41 | 2.41 | 0.28 |
| Er vacancy | 0 | 2.16 | 2.16 | 0.01 |
| Er interstitial | +3 | 5.58 | 5.58 | 0.90 |
| Er-on-Rb antisite | +2 | 1.83 | 0.75 | 0.36 |
| Er-on-Cl antisite | 0 | 3.05 | 4.13 | 0.01 |
| Cl interstitial | +3 | 3.07 | 1.98 | 1.62 |
| Cl-on-Rb antisite | +3 | 5.24 | 3.07 | 1.99 |
| Cl-on-Rb antisite | +2 | 2.76 | 0.59 | 0.97 |
| Cl-on-Rb antisite | +1 | 2.24 | 0.07 | 0.29 |
| Cl-on-Rb antisite | 0 | 2.24 | 0.08 | 0.15 |
| Cl-on-Er antisite | +2 | 2.76 | 1.68 | 0.65 |
| Cl-on-Er antisite | +1 | 2.10 | 1.01 | 0.19 |
| Cl-on-O antisite | +1 | 0.81 | −0.27 | 0.11 |
| O vacancy | +2 | 0.97 | 0.97 | 0.32 |
| O interstitial | +1 | 1.99 | 1.99 | 0.28 |
| O interstitial | 0 | 2.10 | 2.10 | 0.02 |
| O-on-Cl antisite | +1 | 0.87 | 1.95 | 0.14 |
| O-on-Cl antisite | 0 | 0.89 | 1.98 | 0.01 |

These are for a Fermi level at the valence band's top, and each grows by its charge times the Fermi level.

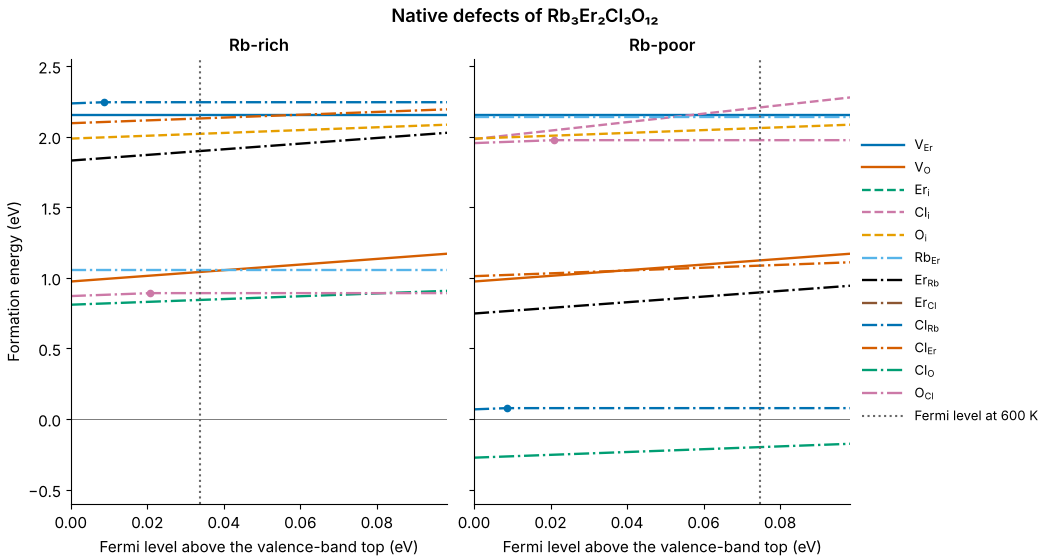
Each defect's formation energy against the Fermi level, in the lowest of the charge states that gave an energy, under Rb-rich and Rb-poor conditions. A line's slope is the charge, and a dot is a transition level. Vacancies (V) are solid, interstitials (i) dashed and antisites dash-dotted. The dotted line is the Fermi level at which the undoped crystal is neutral at 600 K. Lines above 2.5 eV or below −0.6 eV are cut off.

| Defect | Transition levels (eV above the valence band's top) |
|---|---|
| Rb-on-Er antisite | 0 throughout, of the charges tried (no energy for charge −2) |
| Er vacancy | 0 throughout, of the charges tried (no energy for charge −3 and −2) |
| Er interstitial | only +3 is known (no energy for charge +2 and +1) |
| Er-on-Rb antisite | only +2 is known (no energy for charge +1 and 0) |
| Er-on-Cl antisite | only 0 is known (no energy for charge −2) |
| Cl interstitial | only +3 is known (no energy for charge +5) |
| Cl-on-Rb antisite | (+1/0) at 0.01 ± 0.32 |
| Cl-on-Er antisite | +1 throughout, of the charges tried |
| Cl-on-O antisite | +1 throughout, of the charges tried |
| O vacancy | +2 throughout, of the charges tried |
| O interstitial | +1 throughout, of the charges tried (no energy for charge −2) |
| O-on-Cl antisite | (+1/0) at 0.02 ± 0.14 |

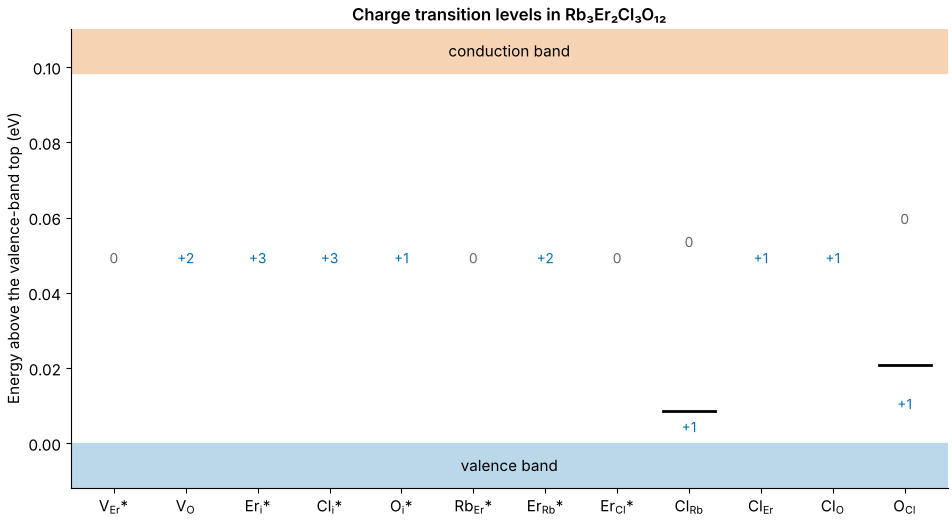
Each defect's transition levels in the gap, as black bars, with the charge that it takes for a Fermi level between them. Only some charges were tried, so a level can be missing, most of all for a dear defect. A defect without a bar keeps one of those charges across the gap, and a range too narrow for a label has none. A star marks one for which some charge gave no energy, so that its levels may be incomplete or misplaced. No error bars are drawn, though for 2 of these levels they exceed the gap.

### A larger supercell

The error bars leave out the supercell's size, so the leading defects were relaxed again in 200 atoms, a cell with edges of 13.70, 15.18 and 19.67 Å. Only the directions in which it grew are tested. Each started from the smaller cell's displacements, with the k-point (0.230, 0.270, −0.458).

The perfect supercell's runs took 210 min of wall time on 60 CPU cores. VASP's last iterations for it, and its energy in eV, were these.

```
       N       E                     dE             d eps       ncg     rms          rms(c)
DAV:   1    -0.225998222172E+04   -0.22600E+04   -0.90352E-05  1500   0.563E-02    0.301E-02
DAV:   2    -0.225998220881E+04    0.12913E-04   -0.60907E-05  1500   0.425E-02    0.224E-02
DAV:   3    -0.225998220934E+04   -0.52864E-06   -0.44652E-05  1500   0.318E-02    0.181E-02
DAV:   4    -0.225998220646E+04    0.28768E-05   -0.31337E-05  1500   0.319E-02
   1 F= -.22599822E+04 E0= -.22599822E+04  d E =-.571596E-06  mag=    60.0000

  free  energy   TOTEN  =     -2259.98220646 eV
  energy  without entropy=    -2259.98220589  energy(sigma->0) =    -2259.98220618
```

It printed this electrostatic potential at each atom, as an electron's energy in eV. Its atoms are O 1 to 120, Cl 121 to 150, Rb 151 to 180 and Er 181 to 200.

```
       1 -79.5805       2 -79.5400       3 -76.9711       4 -83.5302       5 -83.4467
       6 -76.9417       7 -83.4662       8 -83.3989       9 -83.5515      10 -83.4461
      11 -83.3810      12 -83.4789      13 -79.5283      14 -79.5815      15 -76.7377
      16 -83.4316      17 -83.6003      18 -76.7320      19 -83.4495      20 -83.7188
      21 -83.4530      22 -83.4652      23 -83.7010      24 -83.6188      25 -79.5846
      26 -79.5416      27 -76.9785      28 -83.5293      29 -83.4488      30 -76.9506
      31 -83.4649      32 -83.4012      33 -83.5510      34 -83.4488      35 -83.3840
      36 -83.4808      37 -79.5322      38 -79.5861      39 -76.7523      40 -83.4360
      41 -83.6023      42 -76.7452      43 -83.4556      44 -83.7163      45 -83.4562
      46 -83.4703      47 -83.6981      48 -83.6208      49 -79.5695      50 -79.5284
      51 -76.9685      52 -83.5299      53 -83.4481      54 -76.9238      55 -83.4643
      56 -83.4012      57 -83.5519      58 -83.4474      59 -83.3837      60 -83.4802
      61 -79.5291      62 -79.5812      63 -76.7234      64 -83.4308      65 -83.6012
      66 -76.7244      67 -83.4506      68 -83.7152      69 -83.4523      70 -83.4659
      71 -83.6968      72 -83.6197      73 -79.5815      74 -79.5436      75 -76.9594
      76 -83.5305      77 -83.4466      78 -76.9412      79 -83.4647      80 -83.3980
      81 -83.5518      82 -83.4472      83 -83.3801      84 -83.4785      85 -79.5267
      86 -79.5817      87 -76.7333      88 -83.4341      89 -83.6010      90 -76.7243
      91 -83.4526      92 -83.7168      93 -83.4548      94 -83.4678      95 -83.6987
      96 -83.6198      97 -79.5670      98 -79.5231      99 -76.9818     100 -83.5272
     101 -83.4481     102 -76.9513     103 -83.4634     104 -83.4020     105 -83.5492
     106 -83.4468     107 -83.3846     108 -83.4803     109 -79.5402     110 -79.5895
     111 -76.7461     112 -83.4338     113 -83.6015     114 -76.7399     115 -83.4537
     116 -83.7172     117 -83.4544     118 -83.4690     119 -83.6996     120 -83.6196
     121 -97.5537     122 -97.8154     123 -97.8716     124 -97.5993     125 -97.9417
     126 -97.8242     127 -97.5511     128 -97.8209     129 -97.8739     130 -97.6012
     131 -97.9456     132 -97.8210     133 -97.5537     134 -97.8126     135 -97.8700
     136 -97.6006     137 -97.9485     138 -97.8279     139 -97.5530     140 -97.8183
     141 -97.8703     142 -97.6006     143 -97.9423     144 -97.8192     145 -97.5498
     146 -97.8181     147 -97.8735     148 -97.5984     149 -97.9487     150 -97.8289
     151 -16.5109     152 -16.3134     153 -16.9944     154 -16.4766     155 -16.7781
     156 -16.9484     157 -16.5129     158 -16.3129     159 -16.9935     160 -16.4851
     161 -16.7842     162 -16.9473     163 -16.5130     164 -16.3099     165 -16.9958
     166 -16.4739     167 -16.7791     168 -16.9482     169 -16.5082     170 -16.3109
     171 -16.9912     172 -16.4794     173 -16.7805     174 -16.9504     175 -16.5123
     176 -16.3091     177 -16.9910     178 -16.4789     179 -16.7854     180 -16.9450
     181 -40.3880     182 -40.3876     183 -40.1682     184 -40.1797     185 -40.3856
     186 -40.3934     187 -40.1835     188 -40.1951     189 -40.3867     190 -40.3938
     191 -40.1663     192 -40.1751     193 -40.3742     194 -40.3770     195 -40.1698
     196 -40.1779     197 -40.3904     198 -40.3959     199 -40.1822     200 -40.1869
```

#### The Cl-on-Rb antisite at 0

VASP's energies, step by step, were these.

```
   1 F= -.22480189E+04 E0= -.22480189E+04  d E =-.645529E-10  mag=    60.0041
   1 F= -.22482170E+04 E0= -.22482170E+04  d E =-.224822E+04  mag=    59.9844
   1 F= -.22478982E+04 E0= -.22478979E+04  d E =-.611270E-03  mag=    60.0001
   1 F= -.22483710E+04 E0= -.22483709E+04  d E =-.703125E-04  mag=    59.9995
   1 F= -.22483707E+04 E0= -.22483707E+04  d E =-.368772E-04  mag=    60.0000
   1 F= -.22448178E+04 E0= -.22448130E+04  d E =-.224482E+04  mag=    59.7641
   2 F= -.22483384E+04 E0= -.22483370E+04  d E =-.224834E+04  mag=    59.5958
   3 F= -.22484389E+04 E0= -.22484382E+04  d E =-.224844E+04  mag=    59.8988
   4 F= -.22480662E+04 E0= -.22480652E+04  d E =-.224807E+04  mag=    59.9550
   5 F= -.22483913E+04 E0= -.22483912E+04  d E =-.224839E+04  mag=    60.0807
   6 F= -.22483935E+04 E0= -.22483935E+04  d E =-.224839E+04  mag=    60.1046
   1 F= -.22484056E+04 E0= -.22484055E+04  d E =-.186198E-03  mag=    59.9594
   1 F= -.22484529E+04 E0= -.22484529E+04  d E =-.157160E-05  mag=    60.0003
   1 F= -.22482532E+04 E0= -.22482524E+04  d E =-.164916E-02  mag=    60.0017
   1 F= -.22484637E+04 E0= -.22484637E+04  d E =-.503332E-07  mag=    59.9995
   1 F= -.22484327E+04 E0= -.22484327E+04  d E =-.742252E-07  mag=    60.0000
   1 F= -.22484828E+04 E0= -.22484828E+04  d E =-.614585E-07  mag=    59.9998
   1 F= -.22484352E+04 E0= -.22484352E+04  d E =-.160524E-08  mag=    60.0026
   1 F= -.22484862E+04 E0= -.22484862E+04  d E =-.805854E-10  mag=    59.9975
   1 F= -.22484602E+04 E0= -.22484602E+04  d E =-.396567E-07  mag=    60.0000
   1 F= -.22484886E+04 E0= -.22484886E+04  d E =-.290256E-08  mag=    60.0001
   1 F= -.22484715E+04 E0= -.22484715E+04  d E =-.272926E-08  mag=    60.0005
   1 F= -.22484684E+04 E0= -.22484684E+04  d E =-.563748E-04  mag=    60.0014
   1 F= -.22484299E+04 E0= -.22484299E+04  d E =-.140321E-07  mag=    60.0003
   1 F= -.22484882E+04 E0= -.22484882E+04  d E =-.176909E-08  mag=    60.0028

  free  energy   TOTEN  =     -2248.48822830 eV
  energy  without entropy=    -2248.48822830  energy(sigma->0) =    -2248.48822830
```

The difference from the perfect cell is −2248.4882 − (−2259.9822) = 11.494 eV. So the formation energy changes by (11.494) − (11.554) = −0.06 eV. The last 21 of those steps, a run of their own, took 270 min of wall time on 60 CPU cores.

The tables and diagrams keep the smaller cell's energies, so that all the defects are treated alike.

### Equilibrium

A charge state's concentration is its sites per cm³ times exp(−E_f/kT), held below the number of sites, which a defect's charges share, and the Fermi level is where all charges cancel. Different defects don't compete for a site. Only the chosen site and its equivalents are counted. The entropy of vibrations and of spins is left out, as are clusters of defects. Free carriers follow Boltzmann's statistics in one parabolic valley, whose mass comes from the curvatures along x, y and z at the band's very edge. Those are taken from the calculation that relaxed the crystal. In a band this undercounts the states, and so the carriers, if there are several valleys, other bands near the edge, or a heavy direction between the axes. For holes the inverse masses along x, y and z are 0.052, 0.619 and 0.010, of which any under 0.02 in size counts as that, so the mass is (1² × 19.23 × 1.62 × 50.00)^(1/3) = 11.58, where the first factor is the edge's degeneracy. For electrons the inverse masses along x, y and z are 0.052, 0.189 and 0.000, of which any under 0.02 in size counts as that, so the mass is (1² × 19.23 × 5.29 × 50.00)^(1/3) = 17.20, where the first factor is the edge's degeneracy. With a net moment each edge is taken to have one spin, so a band offers (2πmkT/h²)^(3/2) states, which at 600 K is 1.4×10²¹ cm⁻³ for holes and 2.5×10²¹ cm⁻³ for electrons. The temperatures are chosen to show the trend, and aren't a recipe for growth. The crystal may not survive the higher ones.

#### Rb-rich

|  | 450 K | 600 K | 750 K | 900 K | E_f at 600 K (eV) |
|---|---|---|---|---|---|
| Fermi level (eV) | 0.04 | 0.03 | 0.03 | 0.03 |  |
| Cl-on-O antisite at +1 (cm⁻³) | 4.0×10¹¹ | 1.0×10¹⁴ | 2.8×10¹⁵ | 2.6×10¹⁶ | 0.84 |
| O-on-Cl antisite at 0 (cm⁻³) | 1.3×10¹¹ | 4.0×10¹³ | 1.3×10¹⁵ | 1.3×10¹⁶ | 0.89 |
| O-on-Cl antisite at +1 (cm⁻³) | 8.3×10¹⁰ | 3.1×10¹³ | 1.1×10¹⁵ | 1.2×10¹⁶ | 0.90 |
| O vacancy at +2 (cm⁻³) | 2.2×10⁹ | 2.2×10¹² | 1.4×10¹⁴ | 2.2×10¹⁵ | 1.04 |
| Rb-on-Er antisite at 0 (cm⁻³) | 1.8×10⁹ | 1.7×10¹² | 9.9×10¹³ | 1.5×10¹⁵ | 1.06 |
| Rb-on-Er antisite at +1 (cm⁻³) | 2.1×10⁶ | 1.1×10¹⁰ | 1.9×10¹² | 5.9×10¹³ | 1.32 |
| Er-on-Rb antisite at +2 (cm⁻³) | under 1 | 1.4×10⁵ | 2.5×10⁸ | 3.5×10¹⁰ | 1.90 |
| O interstitial at +1 (cm⁻³) | under 1 | 1.3×10⁴ | 3.5×10⁷ | 6.7×10⁹ | 2.02 |
| O interstitial at 0 (cm⁻³) | under 1 | 3.0×10³ | 1.0×10⁷ | 2.3×10⁹ | 2.10 |
| Cl-on-Er antisite at +1 (cm⁻³) | under 1 | 1.6×10³ | 6.5×10⁶ | 1.6×10⁹ | 2.13 |
| Er vacancy at 0 (cm⁻³) | under 1 | 9.6×10² | 4.0×10⁶ | 1.0×10⁹ | 2.16 |
| Cl-on-Rb antisite at 0 (cm⁻³) | under 1 | 1.8×10² | 1.0×10⁶ | 3.4×10⁸ | 2.24 |
| Cl-on-Rb antisite at +1 (cm⁻³) | under 1 | 1.1×10² | 7.4×10⁵ | 2.7×10⁸ | 2.27 |
| Er vacancy at +1 (cm⁻³) | under 1 | 3.8×10⁰ | 5.1×10⁴ | 2.9×10⁷ | 2.44 |
| Free holes (cm⁻³) | 3.4×10²⁰ | 7.3×10²⁰ | 1.2×10²¹ | 1.8×10²¹ |  |
| Free electrons (cm⁻³) | 3.4×10²⁰ | 7.3×10²⁰ | 1.2×10²¹ | 1.8×10²¹ |  |
| Fermi level after cooling to 300 K (eV) | 0.04 | 0.04 | 0.04 | 0.04 |  |
| Free holes after cooling (cm⁻³) | 9.9×10¹⁹ | 9.9×10¹⁹ | 9.9×10¹⁹ | 9.9×10¹⁹ |  |
| Free electrons after cooling (cm⁻³) | 9.9×10¹⁹ | 9.9×10¹⁹ | 9.9×10¹⁹ | 9.9×10¹⁹ |  |

For example, the Cl-on-O antisite at +1 has 1.2×10²¹ sites per cm³, and at 600 K it costs 0.844 eV, where kT is 0.0517 eV. That gives 1.0×10¹⁴ cm⁻³.

The neutrality was solved again 300 times, with each formation energy drawn independently from its error bar. The middle 68% of those put the Fermi level at 600 K at 0.03 eV and the Cl-on-O antisite at +1 at 9.4×10¹² to 9.0×10¹⁴ cm⁻³, and after cooling gave 9.9×10¹⁹ free holes and 9.9×10¹⁹ free electrons per cm³.

When Rb-rich, the Fermi level comes within 2kT of a band or enters it, where Boltzmann's statistics overcount the carriers.

#### Rb-poor

|  | 450 K | 600 K | 750 K | 900 K | E_f at 600 K (eV) |
|---|---|---|---|---|---|
| Fermi level (eV) | 0.09 | 0.07 | 0.06 | 0.05 |  |
| Cl-on-O antisite at +1 (cm⁻³) | 1.2×10²¹ | 1.2×10²¹ | 1.2×10²¹ | 1.2×10²¹ | −0.20 |
| Cl-on-Rb antisite at 0 (cm⁻³) | 1.5×10²⁰ | 2.2×10²⁰ | 2.6×10²⁰ | 2.9×10²⁰ | 0.08 |
| Cl-on-Rb antisite at +1 (cm⁻³) | 1.8×10¹⁹ | 6.0×10¹⁹ | 1.1×10²⁰ | 1.6×10²⁰ | 0.14 |
| Cl-on-Rb antisite at +2 (cm⁻³) | 2.3×10¹² | 5.5×10¹⁴ | 1.3×10¹⁶ | 9.3×10¹⁶ | 0.74 |
| Er-on-Rb antisite at +2 (cm⁻³) | 5.0×10¹⁰ | 3.6×10¹³ | 1.7×10¹⁵ | 2.0×10¹⁶ | 0.90 |
| Cl-on-Er antisite at +1 (cm⁻³) | 5.6×10⁸ | 9.3×10¹¹ | 7.4×10¹³ | 1.3×10¹⁵ | 1.09 |
| O vacancy at +2 (cm⁻³) | 1.4×10⁸ | 4.5×10¹¹ | 5.0×10¹³ | 1.1×10¹⁵ | 1.12 |
| Cl-on-Er antisite at +2 (cm⁻³) | 1.8×10⁰ | 5.2×10⁵ | 9.0×10⁸ | 1.2×10¹¹ | 1.83 |
| O-on-Cl antisite at 0 (cm⁻³) | under 1 | 3.2×10⁴ | 6.6×10⁷ | 1.1×10¹⁰ | 1.98 |
| O-on-Cl antisite at +1 (cm⁻³) | under 1 | 1.1×10⁴ | 3.5×10⁷ | 7.1×10⁹ | 2.03 |
| O interstitial at +1 (cm⁻³) | under 1 | 6.0×10³ | 2.1×10⁷ | 4.7×10⁹ | 2.06 |
| O interstitial at 0 (cm⁻³) | under 1 | 3.0×10³ | 1.0×10⁷ | 2.3×10⁹ | 2.10 |
| Rb-on-Er antisite at 0 (cm⁻³) | under 1 | 1.3×10³ | 5.2×10⁶ | 1.3×10⁹ | 2.14 |
| Er vacancy at 0 (cm⁻³) | under 1 | 9.6×10² | 4.0×10⁶ | 1.0×10⁹ | 2.16 |
| Free holes (cm⁻³) | 8.8×10¹⁹ | 3.3×10²⁰ | 7.4×10²⁰ | 1.3×10²¹ |  |
| Free electrons (cm⁻³) | 1.3×10²¹ | 1.6×10²¹ | 2.0×10²¹ | 2.6×10²¹ |  |
| Fermi level after cooling to 300 K (eV) | 0.11 | 0.11 | 0.11 | 0.11 |  |
| Free holes after cooling (cm⁻³) | 7.9×10¹⁸ | 8.0×10¹⁸ | 8.1×10¹⁸ | 8.3×10¹⁸ |  |
| Free electrons after cooling (cm⁻³) | 1.2×10²¹ | 1.2×10²¹ | 1.2×10²¹ | 1.2×10²¹ |  |

The neutrality was solved again 300 times, with each formation energy drawn independently from its error bar. The middle 68% of those put the Fermi level at 600 K at 0.07 to 0.12 eV and the Cl-on-O antisite at +1 at 9.8×10²⁰ to 1.2×10²¹ cm⁻³, and after cooling gave 2.7×10¹⁸ to 8.0×10¹⁸ free holes and 1.2×10²¹ to 3.6×10²¹ free electrons per cm³.

When Rb-poor, the Cl-on-O antisite at +1 fills 98% of the sites equivalent to its own at 600 K, which is beyond the dilute limit, so the figures only show that such disorder is easy. When Rb-poor, the Fermi level comes within 2kT of a band or enters it, where Boltzmann's statistics overcount the carriers.

In cooling, each kind of defect keeps the number that it had when hot, and only its charge changes.

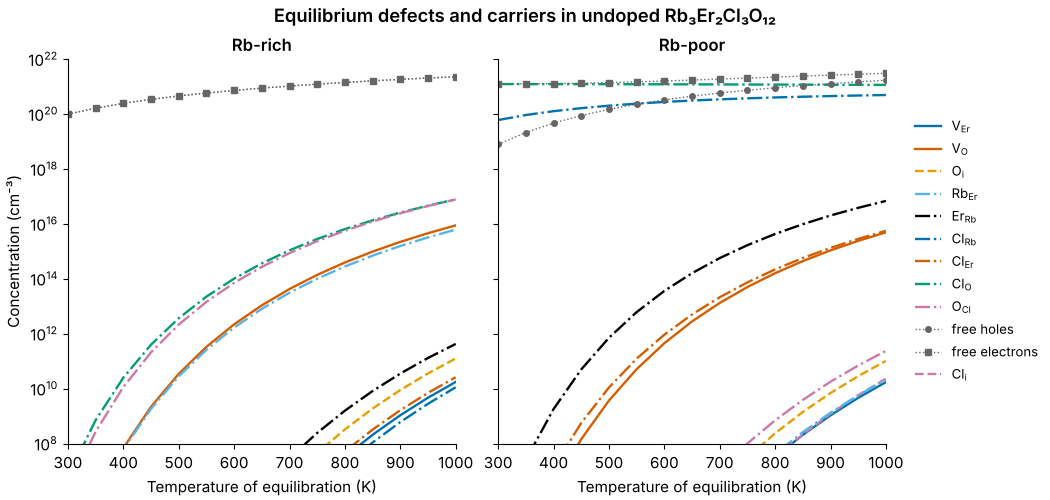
The concentrations of defects, summed over their charge states, and of carriers, if the crystal reaches equilibrium at each temperature. The formation energies and chemical potentials are those at 0 K. Two defects that compensate each other have nearly the same curve, so one can hide the other. What stays below the axis is left out.

#### With the masses of the whole bands

The calculation of the carriers' transport fitted the whole of its own r²SCAN bands, and gave density-of-states masses at 300 K of 7.53 for holes and 6.30 for electrons. Such masses change with the temperature, but held at those values they make 2(2πmkT/h²)^(3/2) at 600 K 1.5×10²¹ and 1.1×10²¹ cm⁻³. Solving the neutrality again with them shows how much the masses matter.

| Condition | Fermi level at 600 K (eV) | Free holes (cm⁻³) | Free electrons (cm⁻³) | Holes after cooling (cm⁻³) | Electrons after cooling (cm⁻³) |
|---|---|---|---|---|---|
| Rb-rich | 0.06 | 5.0×10²⁰ | 5.0×10²⁰ | 6.8×10¹⁹ | 6.8×10¹⁹ |
| Rb-poor | 0.11 | 1.8×10²⁰ | 1.4×10²¹ | 3.8×10¹⁸ | 1.2×10²¹ |

Everything else here keeps the masses at the edges.

### Limits on doping

Doping moves the Fermi level towards a band, which makes the defects of opposite sign cheaper, and it stops where one of them costs nothing. Each limit is taken at the point of the chemical potentials' region that favours it most, which a linear programme finds, and which can lie between corners. For p-type doping that is Δμ = −2.87 eV for Rb, −10.19 eV for Er, −1.25 eV for Cl and 0.08 eV for O. No native donor forbids p-type doping under the best conditions: the first, the O vacancy at +2, would cost nothing only with the Fermi level 0.49 eV inside the band. No acceptor gave a usable energy, so there is no limit on n-type doping to report. This says nothing of whether a suitable dopant exists.

### Limits

The supercell has 120 atoms. In 200 atoms the energy changed by −0.06 eV for the Cl-on-Rb antisite at 0. Each kind was calculated on one site, from one start for each charge. Clusters and impurities are left out, so the commonest defect is only that among defects of single atoms. The crystal has covalent O–O bonds, so a defect of a whole bonded group, which wasn't tried, could be cheaper. The diagrams, the sets and the equilibrium lack the Rb vacancy at 0, Rb interstitial at +1, Rb interstitial at 0, Rb-on-Er antisite at −2, Rb-on-Cl antisite at −4, Rb-on-Cl antisite at −3, Rb-on-Cl antisite at −2, Er vacancy at −3, Er vacancy at −2, Er interstitial at +2, Er interstitial at +1, Er-on-Rb antisite at +1, Er-on-Rb antisite at 0, Er-on-Cl antisite at −2, Cl vacancy at −5, Cl vacancy at −4, Cl vacancy at −3, Cl vacancy at −2, Cl interstitial at +5 and O interstitial at −2, for which no run reached a usable energy. Of the 20 states that count, 1 hadn't finished relaxing. In 14 of the others the energy had nearly stopped falling, but a force of over 0.1 eV/Å was left. The Rb vacancy, Rb interstitial, Rb-on-Cl antisite and Cl vacancy have no usable state. The error bars cover the k-points, the charge correction and the unfinished relaxation, and leave out the cell's size, the functional and any lower minimum that no start found. The gap of 0.10 eV is that of r²SCAN+rVV10, against 1.68 eV in HSE06, and the free carriers and doping limits depend on it. With 4f in the core, Er can't change that shell's filling, so there are no 4f levels, and that shell's own moment is left out. Charges beyond those listed weren't tried. Semilocal DFT tends to bind holes too weakly. The charge corrections rest on a permittivity of 6 that was only roughly fitted to the supercells' potentials, whose error adds 0.057 q² eV to each error bar in quadrature. Self-trapping wasn't tried. In so narrow a gap a defect's own level is hard to tell from a band's, so a state that was counted as the one may be the other. The ions' moments start with 14 O up and 2 O down in the cell of 40 atoms, an order taken from the study of its magnetism. No Hubbard term is added.

The Cl interstitial at 0 left a hole in a band, so it's probably at −1, for which there is no usable energy, and cheaper than the state listed at +3; its levels, formation energy and effect on the carriers are therefore probably wrong.

In this long, thin supercell a charge shifts its own layer's levels against the cell's mean potential, by which carriers were judged free or bound; judged by their own layer's potential instead, the Cl-on-Rb antisite has charge 0 throughout, so its charges and levels below, and the carriers that depend on them, are doubtful.

